# Simulated properties of Ta5Sb4As5Se8N18, polymorph S32

The nominal charges in Ta5Sb4As5Se8N18 are Ta +5, Sb +5, As +5, Se -2 and N -3. A structure search gave the polymorphs and their orderings their names. “The learned potential” is the interatomic potential of that search. These logs supplement a report on the compound, whose other calculations supply the inputs that aren't derived here.

## Charges and bonding of Ta5Sb4As5Se8N18 in polymorph S32

It is one ordered structure, in space group P1.

Bader's analysis divides space at the surfaces across which the electron density has no gradient, so that each nucleus has a basin. The basins were found in the density of all electrons, rebuilt from the projector-augmented waves, with the weights of Yu and Trinkle in critic2. The smooth valence density was then added up in them, since a grid can't resolve the cusps at the nuclei.

The cell has 40 atoms, and these vectors in Å, which fix the axes x, y and z and all fractional coordinates: a₁ = (3.6652, 0.0048, 0.0078); a₂ = (1.8467, 12.7107, 0.0486); a₃ = (0.6281, 4.4363, 20.0510). The density is that of r²SCAN+rVV10 in VASP at 600 eV, on a 6×2×1 mesh of k-points, and is tabulated on a grid of 54×192×300 points.

```
       N       E                     dE             d eps       ncg     rms          rms(c)
DAV:   1    -0.715299600782E+03   -0.71530E+03   -0.11344E+01  5664   0.178E+01    0.765E+01
DAV:   2    -0.715257048707E+03    0.42552E-01   -0.84403E-01  6232   0.859E+00    0.503E+01
DAV:   3    -0.715274483881E+03   -0.17435E-01   -0.36802E-01  6536   0.374E+00    0.321E+00
DAV:   4    -0.715265222589E+03    0.92613E-02   -0.96541E-02  6064   0.187E+00    0.648E-01
DAV:   5    -0.715264502332E+03    0.72026E-03   -0.24306E-02  6496   0.785E-01    0.285E-01
DAV:   6    -0.715264676506E+03   -0.17417E-03   -0.61846E-03  6304   0.381E-01    0.207E-01
DAV:   7    -0.715264698581E+03   -0.22076E-04   -0.12659E-03  6136   0.166E-01    0.702E-02
DAV:   8    -0.715264692850E+03    0.57317E-05   -0.44675E-04  4824   0.100E-01    0.330E-02
DAV:   9    -0.715264697270E+03   -0.44205E-05   -0.16978E-04  4152   0.656E-02    0.136E-02
DAV:  10    -0.715264696912E+03    0.35841E-06   -0.55030E-05  2896   0.508E-02
   1 F= -.71526470E+03 E0= -.71526470E+03  d E =-.399879E-22
```

This is critic2's table, with the atoms in order of atomic number. Volumes are in bohr³, each of 0.14818 Å³. The last column has the valence electrons in each basin, and the columns cp, ncp and mult, which label the sites, aren't used. Nor are Pop and Lap, the sums of the whole density and its Laplacian, which the cusps spoil.

```
* Integrated atomic properties
# Integrable properties 1 to 4
# Id   cp   ncp   Name  Z   mult     Volume            Pop             Lap          electrons
  1    1    1      N    7   --   1.35878261E+02  7.01921775E+00 -1.06896884E-01  5.03004263E+00
  2    2    2      N    7   --   1.36489073E+02  6.99656591E+00  5.08893855E-02  5.00075402E+00
  3    3    3      N    7   --   1.43615585E+02  7.00463227E+00 -3.14113700E-01  5.01268690E+00
  4    4    4      N    7   --   6.98843389E+01  8.63716404E+00  1.45599021E+00  6.63537847E+00
  5    5    5      N    7   --   1.47683962E+02  6.97005364E+00  5.23673207E-02  4.99113906E+00
  6    6    6      N    7   --   1.31835995E+02  7.00824913E+00 -9.73605438E-02  4.98498470E+00
  7    7    7      N    7   --   7.83080358E+01  8.49320086E+00  1.78388693E+00  6.48343366E+00
  8    8    8      N    7   --   1.32484429E+02  7.01279406E+00  9.25796193E-04  5.03256111E+00
  9    9    9      N    7   --   7.32964071E+01  8.54456716E+00 -2.35703992E+00  6.53249603E+00
  10   10   10     N    7   --   1.43588213E+02  7.00451202E+00 -4.40668874E-01  4.97840040E+00
  11   11   11     N    7   --   1.33637610E+02  6.98572367E+00  5.73969108E-01  4.99692500E+00
  12   12   12     N    7   --   1.26875664E+02  7.00173638E+00 -8.65578874E-01  4.99813853E+00
  13   13   13     N    7   --   1.29961261E+02  7.00214566E+00 -9.62982126E-02  5.01708818E+00
  14   14   14     N    7   --   1.29019345E+02  7.00085827E+00  5.78877079E-02  5.01407176E+00
  15   15   15     N    7   --   1.47939230E+02  7.03274103E+00  1.95451368E-01  5.02521550E+00
  16   16   16     N    7   --   1.42492964E+02  7.01451190E+00  8.85236437E-02  4.99498453E+00
  17   17   17     N    7   --   1.40643161E+02  7.00613209E+00  4.44907156E-02  5.01886134E+00
  18   18   18     N    7   --   9.37283485E+01  8.50682035E+00  6.61997867E-01  6.50334420E+00
  19   19   19     As   33  --   1.93795480E+02  3.22728144E+01 -3.20844322E-01  1.52818725E+01
  20   20   20     As   33  --   1.97237850E+02  3.29929655E+01  1.13876177E+00  1.53812911E+01
  21   21   21     As   33  --   1.73539254E+02  3.29643315E+01 -1.88013391E-01  1.56773039E+01
  22   22   22     As   33  --   2.18553122E+02  3.13429999E+01 -5.57184417E-02  1.48257611E+01
  23   23   23     As   33  --   1.87719420E+02  3.15479682E+01  3.15216398E-01  1.49941737E+01
  24   24   24     Se   34  --   2.34042314E+02  3.31234025E+01 -5.58834138E-01  6.55066541E+00
  25   25   25     Se   34  --   2.68053682E+02  3.30634462E+01 -6.37431582E-02  6.58405991E+00
  26   26   26     Se   34  --   2.08969612E+02  3.31864209E+01  2.37817658E+00  6.77461856E+00
  27   27   27     Se   34  --   2.51256658E+02  3.36024744E+01 -3.69326468E-02  6.83500394E+00
  28   28   28     Se   34  --   1.88483581E+02  3.49239703E+01 -7.97669343E-01  6.73688907E+00
  29   29   29     Se   34  --   2.16948811E+02  3.39960723E+01 -8.91959151E-01  6.77417231E+00
  30   30   30     Se   34  --   2.14177001E+02  3.34623318E+01  1.20868627E+00  6.65949815E+00
  31   31   31     Se   34  --   2.44108509E+02  3.29049428E+01  3.35941143E-01  6.42312435E+00
  32   32   32     Sb   51  --   1.69781162E+02  4.82327717E+01 -2.42541131E-01  1.40484350E+01
  33   33   33     Sb   51  --   2.08539903E+02  4.84456658E+01  3.88455160E-01  1.43634345E+01
  34   34   34     Sb   51  --   2.24016451E+02  4.86763994E+01  4.89016508E-01  1.44092390E+01
  35   35   35     Sb   51  --   2.50788765E+02  4.87366044E+01 -1.36279143E-01  1.46445210E+01
  36   36   36     Ta   73  --   7.86647580E+01  7.03939661E+01 -1.08794642E+00  1.08237504E+01
  37   37   37     Ta   73  --   8.19043690E+01  6.72254150E+01 -7.87393747E-01  1.11020026E+01
  38   38   38     Ta   73  --   8.19769693E+01  7.26492424E+01 -1.18570233E+00  1.10708804E+01
  39   39   39     Ta   73  --   8.43751903E+01  6.76579797E+01 -5.19857028E-01  1.08724387E+01
  40   40   40     Ta   73  --   8.29478583E+01  6.92929074E+01 -6.92424716E-02  1.09163610E+01
------------------------------------------------------------------------------------------------
  Sum                            6.29724260E+03  1.10293672E+03 -1.69855796E-12  3.38000003E+02
```

critic2 took 15.4 s, reading the grids included, with 16 threads (AMD EPYC).

The basins hold 338.000 of the cell's 338 valence electrons, and fill 933.15 of its 933.16 Å³. An atom's charge is the valence count that the calculation gives it, less the electrons N in its basin. Its radius is that of a sphere of the basin's volume.

| Site | Atoms | Fractional position | Valence | N | Charge (e) | Volume (Å³) | Radius (Å) |
| --- | --- | --- | --- | --- | --- | --- | --- |
| Ta1 | 1 | 0.125 0.423 0.812 | 13 | 10.824 | +2.176 | 11.66 | 1.41 |
| Ta2 | 1 | 0.539 0.628 0.718 | 13 | 11.102 | +1.898 | 12.14 | 1.43 |
| Ta3 | 1 | 0.531 0.594 0.850 | 13 | 11.071 | +1.929 | 12.15 | 1.43 |
| Ta4 | 1 | 0.409 0.837 0.848 | 13 | 10.872 | +2.128 | 12.50 | 1.44 |
| Ta5 | 1 | 0.935 0.827 0.733 | 13 | 10.916 | +2.084 | 12.29 | 1.43 |
| Sb1 | 1 | 0.767 0.154 0.794 | 15 | 14.048 | +0.952 | 25.16 | 1.82 |
| Sb2 | 1 | 0.715 0.146 0.052 | 15 | 14.363 | +0.637 | 30.90 | 1.95 |
| Sb3 | 1 | 0.599 0.310 0.213 | 15 | 14.409 | +0.591 | 33.20 | 1.99 |
| Sb4 | 1 | 0.824 0.956 0.996 | 15 | 14.645 | +0.355 | 37.16 | 2.07 |
| As1 | 1 | 0.086 0.369 0.121 | 15 | 15.282 | -0.282 | 28.72 | 1.90 |
| As2 | 1 | 0.999 0.744 0.625 | 15 | 15.381 | -0.381 | 29.23 | 1.91 |
| As3 | 1 | 0.315 0.008 0.904 | 15 | 15.677 | -0.677 | 25.72 | 1.83 |
| As4 | 1 | 0.453 0.614 0.168 | 15 | 14.826 | +0.174 | 32.39 | 1.98 |
| As5 | 1 | 0.990 0.566 0.099 | 15 | 14.994 | +0.006 | 27.82 | 1.88 |
| Se1 | 1 | 0.090 0.555 0.642 | 6 | 6.551 | -0.551 | 34.68 | 2.02 |
| Se2 | 1 | 0.247 0.054 0.134 | 6 | 6.584 | -0.584 | 39.72 | 2.12 |
| Se3 | 1 | 0.082 0.466 0.928 | 6 | 6.775 | -0.775 | 30.97 | 1.95 |
| Se4 | 1 | 0.374 0.965 0.675 | 6 | 6.835 | -0.835 | 37.23 | 2.07 |
| Se5 | 1 | 0.690 0.271 0.881 | 6 | 6.737 | -0.737 | 27.93 | 1.88 |
| Se6 | 1 | 0.461 0.695 0.946 | 6 | 6.774 | -0.774 | 32.15 | 1.97 |
| Se7 | 1 | 0.211 0.287 0.726 | 6 | 6.660 | -0.660 | 31.74 | 1.96 |
| Se8 | 1 | 0.507 0.475 0.265 | 6 | 6.423 | -0.423 | 36.17 | 2.05 |
| N1 | 1 | 0.208 0.043 0.312 | 5 | 5.030 | -0.030 | 20.14 | 1.69 |
| N2 | 1 | 0.743 0.197 0.569 | 5 | 5.001 | -0.001 | 20.23 | 1.69 |
| N3 | 1 | 0.202 0.455 0.465 | 5 | 5.013 | -0.013 | 21.28 | 1.72 |
| N4 | 1 | 0.468 0.748 0.774 | 5 | 6.635 | -1.635 | 10.36 | 1.35 |
| N5 | 1 | 0.770 0.757 0.289 | 5 | 4.991 | +0.009 | 21.88 | 1.74 |
| N6 | 1 | 0.039 0.998 0.350 | 5 | 4.985 | +0.015 | 19.54 | 1.67 |
| N7 | 1 | 0.606 0.474 0.778 | 5 | 6.483 | -1.483 | 11.60 | 1.40 |
| N8 | 1 | 0.492 0.700 0.477 | 5 | 5.033 | -0.033 | 19.63 | 1.67 |
| N9 | 1 | 0.039 0.599 0.795 | 5 | 6.532 | -1.532 | 10.86 | 1.37 |
| N10 | 1 | 0.348 0.751 0.433 | 5 | 4.978 | +0.022 | 21.28 | 1.72 |
| N11 | 1 | 0.526 0.955 0.496 | 5 | 4.997 | +0.003 | 19.80 | 1.68 |
| N12 | 1 | 0.650 0.218 0.392 | 5 | 4.998 | +0.002 | 18.80 | 1.65 |
| N13 | 1 | 0.806 0.270 0.412 | 5 | 5.017 | -0.017 | 19.26 | 1.66 |
| N14 | 1 | 0.332 0.029 0.491 | 5 | 5.014 | -0.014 | 19.12 | 1.66 |
| N15 | 1 | 0.844 0.834 0.260 | 5 | 5.025 | -0.025 | 21.92 | 1.74 |
| N16 | 1 | 0.040 0.515 0.426 | 5 | 4.995 | +0.005 | 21.12 | 1.71 |
| N17 | 1 | 0.764 0.277 0.578 | 5 | 5.019 | -0.019 | 20.84 | 1.71 |
| N18 | 1 | 0.891 0.882 0.818 | 5 | 6.503 | -1.503 | 13.89 | 1.49 |

For an error bar the charges were found again in r²SCAN with lighter settings: 500 eV, a 4×1×1 mesh, a grid of 48×160×250 points and no rVV10.

```
* Integrated atomic properties
# Integrable properties 1 to 4
# Id   cp   ncp   Name  Z   mult     Volume            Pop             Lap          electrons
  1    1    1      N    7   --   1.36224621E+02  7.28232828E+00  3.59058058E-02  5.05160158E+00
  2    2    2      N    7   --   1.36674206E+02  6.98018365E+00 -1.00594183E+00  5.01435400E+00
  3    3    3      N    7   --   1.43641080E+02  7.03012514E+00 -1.10913700E+00  5.01570576E+00
  4    4    4      N    7   --   6.96976448E+01  8.58967148E+00 -2.23060355E+00  6.63211629E+00
  5    5    5      N    7   --   1.47736936E+02  6.99699307E+00 -3.31527055E-01  4.98868533E+00
  6    6    6      N    7   --   1.31437181E+02  6.93147087E+00 -1.56814225E-02  4.96223240E+00
  7    7    7      N    7   --   7.83003859E+01  8.48181808E+00  9.40079933E-01  6.48129473E+00
  8    8    8      N    7   --   1.31969501E+02  6.98122680E+00 -1.39244656E-02  4.98789463E+00
  9    9    9      N    7   --   7.35077639E+01  8.57787515E+00  3.96270885E+00  6.53524289E+00
  10   10   10     N    7   --   1.44187024E+02  7.01918332E+00  1.37479219E-01  5.02246438E+00
  11   11   11     N    7   --   1.33825109E+02  7.05231576E+00  3.89011211E-01  5.01473948E+00
  12   12   12     N    7   --   1.26449119E+02  7.04238918E+00  8.84119354E-01  4.97124348E+00
  13   13   13     N    7   --   1.30275229E+02  7.05674446E+00 -5.32422573E-02  5.04344300E+00
  14   14   14     N    7   --   1.28600059E+02  7.01998379E+00  1.13902879E-01  4.99475885E+00
  15   15   15     N    7   --   1.48080088E+02  6.99847030E+00 -1.09518821E-01  5.02639723E+00
  16   16   16     N    7   --   1.42635871E+02  6.95695382E+00  2.73568801E-02  4.99207242E+00
  17   17   17     N    7   --   1.39833982E+02  6.96993329E+00  1.65919794E-01  5.00402829E+00
  18   18   18     N    7   --   9.38038546E+01  8.51099638E+00  5.55252525E-01  6.50019265E+00
  19   19   19     As   33  --   1.93874726E+02  3.47896359E+01 -4.73710044E-03  1.52842959E+01
  20   20   20     As   33  --   1.96979674E+02  4.51380108E+01 -4.73217888E+00  1.53754719E+01
  21   21   21     As   33  --   1.73480870E+02  3.55377229E+01 -5.68611924E-01  1.56721955E+01
  22   22   22     As   33  --   2.18712017E+02  3.27107909E+01  2.66617980E-01  1.48274775E+01
  23   23   23     As   33  --   1.87684501E+02  3.13915879E+01 -1.35043251E+00  1.49942839E+01
  24   24   24     Se   34  --   2.34167665E+02  3.31412457E+01  3.59015058E+00  6.54836536E+00
  25   25   25     Se   34  --   2.67878754E+02  3.29844127E+01  9.89103720E-01  6.59091008E+00
  26   26   26     Se   34  --   2.08759344E+02  3.37304544E+01 -2.80673579E+00  6.76911611E+00
  27   27   27     Se   34  --   2.51158951E+02  3.42942983E+01  1.32670852E+00  6.83182621E+00
  28   28   28     Se   34  --   1.88233037E+02  3.33873750E+01 -2.08503035E-01  6.73446349E+00
  29   29   29     Se   34  --   2.16929957E+02  3.33874225E+01  1.61575162E-01  6.77448764E+00
  30   30   30     Se   34  --   2.14298803E+02  3.36817053E+01  3.06919223E+00  6.66072624E+00
  31   31   31     Se   34  --   2.43911807E+02  3.40051816E+01 -8.03939377E-01  6.42255709E+00
  32   32   32     Sb   51  --   1.69807870E+02  4.74334478E+01  6.98036725E-02  1.40507198E+01
  33   33   33     Sb   51  --   2.08455965E+02  4.84929484E+01  1.59750134E-01  1.43600085E+01
  34   34   34     Sb   51  --   2.24162540E+02  4.80415298E+01 -4.64042525E-01  1.44091654E+01
  35   35   35     Sb   51  --   2.50714886E+02  5.00397640E+01  2.71328786E-01  1.46438999E+01
  36   36   36     Ta   73  --   7.89054284E+01  7.62477573E+01 -2.00169375E+00  1.08283335E+01
  37   37   37     Ta   73  --   8.22754505E+01  6.48831276E+01  5.94324339E-01  1.11067567E+01
  38   38   38     Ta   73  --   8.20799140E+01  6.50053705E+01 -1.33593096E+00  1.10738083E+01
  39   39   39     Ta   73  --   8.45172213E+01  7.05205295E+01  2.50141521E+00  1.08793164E+01
  40   40   40     Ta   73  --   8.33735681E+01  6.61024431E+01 -1.06532453E+00  1.09233513E+01
------------------------------------------------------------------------------------------------
  Sum                            6.29724260E+03  1.11742542E+03 -3.52273766E-12  3.38000004E+02
```

critic2 took 6.7 s, reading the grids included, with 16 threads (Intel(R) Xeon(R) Processor @ 2.80GHz).

Then they were found with those settings in the hybrid HSE06.

```
       N       E                     dE             d eps       ncg     rms          rms(c)
DAV:   1    -0.360169551591E+03   -0.36017E+03   -0.14854E+01  1968   0.213E+01    0.181E+02
DAV:   2    -0.360318142977E+03   -0.14859E+00   -0.13106E+00  2384   0.710E+00    0.222E+02
DAV:   3    -0.360297074364E+03    0.21069E-01   -0.12190E-01  2304   0.126E+00    0.203E+02
DAV:   4    -0.360287937837E+03    0.91365E-02   -0.50513E-02  2096   0.666E-01    0.173E+02
DAV:   5    -0.360286088909E+03    0.18489E-02   -0.15443E-02  2208   0.341E-01    0.141E+02
DAV:   6    -0.360286145265E+03   -0.56356E-04   -0.64357E-03  1536   0.243E-01    0.112E+02
DAV:   7    -0.360286665217E+03   -0.51995E-03   -0.27063E-03  1104   0.224E-01    0.878E+01
DAV:   8    -0.360287178961E+03   -0.51374E-03   -0.20248E-03  1104   0.369E-01    0.692E+01
DAV:   9    -0.360287717782E+03   -0.53882E-03   -0.24565E-03  1216   0.308E-01    0.576E+01
DAV:  10    -0.360288122093E+03   -0.40431E-03   -0.10466E-03  1008   0.409E-01    0.446E+01
DAV:  11    -0.360288490830E+03   -0.36874E-03   -0.16992E-03  1104   0.324E-01    0.364E+01
DAV:  12    -0.360288770336E+03   -0.27951E-03   -0.11448E-03   960   0.408E-01    0.289E+01
DAV:  13    -0.360289017657E+03   -0.24732E-03   -0.13245E-03   960   0.303E-01    0.234E+01
DAV:  14    -0.360289153847E+03   -0.13619E-03   -0.51762E-04   912   0.356E-01
   1 F= -.36028915E+03 E0= -.36028915E+03  d E =-.670078E-25
```

```
* Integrated atomic properties
# Integrable properties 1 to 4
# Id   cp   ncp   Name  Z   mult     Volume            Pop             Lap          electrons
  1    1    1      N    7   --   1.36338785E+02  7.28222278E+00  3.99454228E-02  5.05221362E+00
  2    2    2      N    7   --   1.36817625E+02  6.97847951E+00 -9.54816334E-01  5.01380759E+00
  3    3    3      N    7   --   1.43710840E+02  7.02997325E+00 -1.06844834E+00  5.01580963E+00
  4    4    4      N    7   --   6.98682920E+01  8.61082322E+00 -2.34734013E+00  6.65283898E+00
  5    5    5      N    7   --   1.47955154E+02  7.00110814E+00 -3.16421752E-01  4.99282438E+00
  6    6    6      N    7   --   1.31438468E+02  6.93116790E+00 -1.13396616E-02  4.96274576E+00
  7    7    7      N    7   --   7.84084007E+01  8.50453001E+00  8.58224454E-01  6.50342501E+00
  8    8    8      N    7   --   1.31983077E+02  6.98115654E+00 -2.20373676E-02  4.98843148E+00
  9    9    9      N    7   --   7.36255634E+01  8.60001546E+00  4.02578090E+00  6.55688786E+00
  10   10   10     N    7   --   1.44228201E+02  7.01925917E+00  1.05915300E-01  5.02340577E+00
  11   11   11     N    7   --   1.33905591E+02  7.05267513E+00  4.21231231E-01  5.01627566E+00
  12   12   12     N    7   --   1.26537137E+02  7.04466377E+00  8.55656212E-01  4.97377850E+00
  13   13   13     N    7   --   1.30279065E+02  7.05396420E+00 -1.04410244E-01  5.04083122E+00
  14   14   14     N    7   --   1.28654202E+02  7.01998541E+00  1.61200160E-01  4.99593098E+00
  15   15   15     N    7   --   1.48107589E+02  6.99514162E+00 -6.07154697E-02  5.02336714E+00
  16   16   16     N    7   --   1.42653264E+02  6.95724168E+00  2.78241334E-02  4.99232759E+00
  17   17   17     N    7   --   1.40023827E+02  6.97124623E+00  1.42531164E-01  5.00644054E+00
  18   18   18     N    7   --   9.38926329E+01  8.53297374E+00  6.48404039E-01  6.52187425E+00
  19   19   19     As   33  --   1.94395565E+02  3.47928598E+01  4.80901905E-02  1.52866023E+01
  20   20   20     As   33  --   1.96094329E+02  4.51159616E+01 -4.78987508E+00  1.53524108E+01
  21   21   21     As   33  --   1.74278938E+02  3.55512221E+01 -6.29026918E-01  1.56850524E+01
  22   22   22     As   33  --   2.18509370E+02  3.27008696E+01  3.92415588E-01  1.48166540E+01
  23   23   23     As   33  --   1.87796065E+02  3.13926706E+01 -1.34462756E+00  1.49945881E+01
  24   24   24     Se   34  --   2.34150279E+02  3.31502784E+01  3.67818211E+00  6.55679350E+00
  25   25   25     Se   34  --   2.68493622E+02  3.30011481E+01  6.96289993E-01  6.60732590E+00
  26   26   26     Se   34  --   2.08425460E+02  3.37316130E+01 -3.00427906E+00  6.76992647E+00
  27   27   27     Se   34  --   2.51041005E+02  3.43034685E+01  1.33089467E+00  6.84078105E+00
  28   28   28     Se   34  --   1.88071590E+02  3.33914776E+01 -2.11256192E-01  6.73852500E+00
  29   29   29     Se   34  --   2.16562981E+02  3.33921637E+01  2.53203348E-01  6.77870488E+00
  30   30   30     Se   34  --   2.14659294E+02  3.36964089E+01  2.79788898E+00  6.67539170E+00
  31   31   31     Se   34  --   2.44247728E+02  3.40226228E+01 -6.56793484E-01  6.43753660E+00
  32   32   32     Sb   51  --   1.68561645E+02  4.74046071E+01 -1.94994016E-02  1.40220672E+01
  33   33   33     Sb   51  --   2.07838628E+02  4.84803341E+01  6.93165350E-02  1.43474409E+01
  34   34   34     Sb   51  --   2.23361537E+02  4.80327572E+01 -5.02715490E-01  1.43996407E+01
  35   35   35     Sb   51  --   2.50053199E+02  5.00303664E+01  3.62288508E-01  1.46347242E+01
  36   36   36     Ta   73  --   7.90079870E+01  7.62229183E+01 -1.67680147E+00  1.08033440E+01
  37   37   37     Ta   73  --   8.27433020E+01  6.48783773E+01  5.37430678E-01  1.11017700E+01
  38   38   38     Ta   73  --   8.23480766E+01  6.49946129E+01 -1.44053458E+00  1.10630105E+01
  39   39   39     Ta   73  --   8.45410712E+01  7.04956103E+01  2.59019736E+00  1.08540838E+01
  40   40   40     Ta   73  --   8.36332159E+01  6.60795870E+01 -8.81972439E-01  1.09004141E+01
------------------------------------------------------------------------------------------------
  Sum                            6.29724260E+03  1.11742856E+03 -2.29037900E-11  3.38000004E+02
```

The error bar is the root of the sum of the squares of the two changes in each element's mean. It covers the settings and the choice between these two functionals, and not the choice of how to divide space.

| Element | First run (e) | Lighter settings (e) | HSE06 (e) | ± |
| --- | --- | --- | --- | --- |
| Ta | +2.043 | +2.038 | +2.055 | 0.019 |
| Sb | +0.634 | +0.634 | +0.649 | 0.015 |
| As | -0.232 | -0.231 | -0.227 | 0.004 |
| Se | -0.667 | -0.667 | -0.676 | 0.009 |
| N | -0.347 | -0.347 | -0.352 | 0.005 |

Hirshfeld's rule divides space otherwise. It shares the density at each point among the atoms in proportion to their free, neutral densities, and usually gives smaller charges. Here it was applied to the smooth valence density of the first run.

```
* Integrated atomic properties
# Integrable properties 1 to 4
# Id   cp   ncp   Name  Z   mult     Volume            Pop             Lap          electrons
  1    1    1      N    7   --   1.32598459E+02  6.99294324E+00 -5.87474989E-02  5.00370196E+00
  2    2    2      N    7   --   1.34886723E+02  6.99746907E+00 -3.76463563E-02  5.00160593E+00
  3    3    3      N    7   --   1.42903742E+02  6.99569671E+00 -1.01370749E-02  5.00373416E+00
  4    4    4      N    7   --   4.39255884E+01  7.30851482E+00 -1.89681054E+00  5.28939071E+00
  5    5    5      N    7   --   1.46049730E+02  6.97748073E+00 -4.20851562E-02  4.99860834E+00
  6    6    6      N    7   --   1.32886240E+02  7.02542405E+00 -6.31054880E-03  5.00219831E+00
  7    7    7      N    7   --   5.08147886E+01  7.34954863E+00 -1.69640331E+00  5.32093630E+00
  8    8    8      N    7   --   1.30737535E+02  6.98075523E+00 -6.33892319E-02  5.00052708E+00
  9    9    9      N    7   --   4.62658572E+01  7.30369407E+00 -1.96347437E+00  5.27893820E+00
  10   10   10     N    7   --   1.42161300E+02  7.02278704E+00 -1.54640702E-02  4.99672895E+00
  11   11   11     N    7   --   1.30538375E+02  6.98997514E+00 -6.07218124E-02  5.00124601E+00
  12   12   12     N    7   --   1.24496706E+02  7.00485384E+00 -7.02569464E-02  5.00126912E+00
  13   13   13     N    7   --   1.28438920E+02  6.98099324E+00 -2.90984816E-02  4.99585788E+00
  14   14   14     N    7   --   1.29350215E+02  6.98592496E+00 -1.41094387E-02  4.99908815E+00
  15   15   15     N    7   --   1.45344102E+02  7.01099250E+00 -5.11947298E-02  5.00343009E+00
  16   16   16     N    7   --   1.42515204E+02  7.02195140E+00 -1.59899505E-02  5.00239763E+00
  17   17   17     N    7   --   1.39037231E+02  6.99669911E+00 -4.16879927E-02  5.00932574E+00
  18   18   18     N    7   --   5.65902417E+01  7.35584564E+00 -1.64291380E+00  5.33246494E+00
  19   19   19     As   33  --   1.85200999E+02  3.20644195E+01 -1.73800112E-01  1.50478431E+01
  20   20   20     As   33  --   1.90726963E+02  3.26250988E+01 -8.06352859E-02  1.49543980E+01
  21   21   21     As   33  --   1.50394443E+02  3.24271318E+01 -4.22204661E-01  1.50948441E+01
  22   22   22     As   33  --   2.27642714E+02  3.14784868E+01  1.98151630E-01  1.49354644E+01
  23   23   23     As   33  --   1.92665852E+02  3.15554867E+01  4.11698572E-02  1.49993208E+01
  24   24   24     Se   34  --   2.11342191E+02  3.25740036E+01 -5.52342467E-01  6.04098295E+00
  25   25   25     Se   34  --   2.35952862E+02  3.26105638E+01 -5.23226999E-01  6.14754055E+00
  26   26   26     Se   34  --   1.79543677E+02  3.24961848E+01 -6.87220936E-01  6.10704259E+00
  27   27   27     Se   34  --   2.11321810E+02  3.29555993E+01 -6.78056759E-01  6.20631694E+00
  28   28   28     Se   34  --   1.62165410E+02  3.43100747E+01 -7.46901025E-01  6.14434834E+00
  29   29   29     Se   34  --   1.84090425E+02  3.33305413E+01 -6.43743022E-01  6.13102907E+00
  30   30   30     Se   34  --   1.88412422E+02  3.28838258E+01 -6.33660842E-01  6.10032760E+00
  31   31   31     Se   34  --   2.25836161E+02  3.25780754E+01 -3.59062797E-01  6.13126357E+00
  32   32   32     Sb   51  --   2.05381493E+02  4.89040258E+01  8.48602298E-01  1.47036540E+01
  33   33   33     Sb   51  --   2.38799865E+02  4.89101777E+01  5.79607112E-01  1.48128735E+01
  34   34   34     Sb   51  --   2.53692532E+02  4.91310140E+01  5.97604704E-01  1.48799459E+01
  35   35   35     Sb   51  --   2.64115458E+02  4.89907587E+01  3.04248747E-01  1.49218517E+01
  36   36   36     Ta   73  --   1.36492271E+02  7.22294203E+01  2.31481912E+00  1.26468949E+01
  37   37   37     Ta   73  --   1.31797332E+02  6.88682530E+01  2.06713245E+00  1.27612551E+01
  38   38   38     Ta   73  --   1.30198253E+02  7.42877064E+01  2.09764057E+00  1.26993388E+01
  39   39   39     Ta   73  --   1.50126378E+02  6.94199272E+01  2.07032960E+00  1.26536166E+01
  40   40   40     Ta   73  --   1.41802133E+02  7.10043938E+01  2.09799013E+00  1.26384007E+01
------------------------------------------------------------------------------------------------
  Sum                            6.29724260E+03  1.10293672E+03 -1.94598115E-10  3.38000003E+02
```

critic2 took 22.0 s, reading the grids included, with 16 threads (AMD EPYC).

| Element | Valence | Mean N | Hirshfeld charge (e) | Bader charge (e) |
| --- | --- | --- | --- | --- |
| Ta | 13 | 12.680 | +0.320 | +2.043 |
| Sb | 15 | 14.830 | +0.170 | +0.634 |
| As | 15 | 15.006 | -0.006 | -0.232 |
| Se | 6 | 6.126 | -0.126 | -0.667 |
| N | 5 | 5.069 | -0.069 | -0.347 |

The nominal charges are oxidation states that were assumed with the composition, and not calculated, so they need not be this structure's. Against them the mean Bader charges are Ta +2.04 for +5 (41%), Sb +0.63 for +5 (13%), As -0.23 for +5 (the opposite sign), Se -0.67 for -2 (33%) and N -0.35 for -3 (12%).

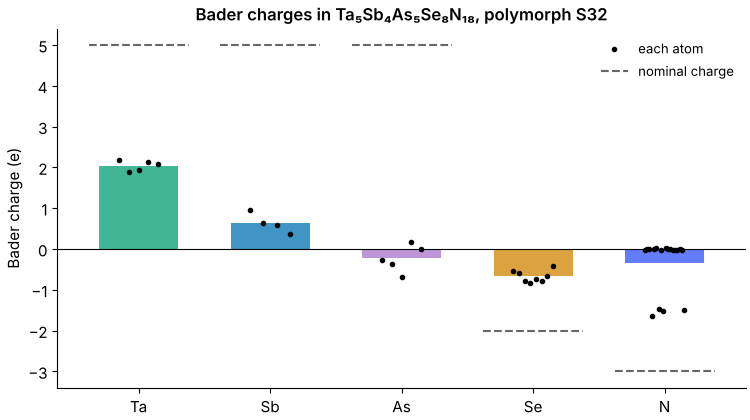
The Bader charge of each atom (dots) and each element's mean (bars), with the assumed nominal charges (dashed).

Neighbours are pairs with no third atom in the sphere that they span, and within 1.2 times either atom's nearest distance, with each distance scaled by the two covalent radii. A contact with under a fifth of the density of the densest one between the same elements is left out, as is one whose line dips twice. Along each pair's straight line the density of all electrons was interpolated, and its least value found. That lies close to the bond critical point of an unbent bond. It is low where closed shells touch, and higher where electrons are shared. Its place divides the distance into two radii.

| Pair | Distance (Å) | In the cell | Least density (e/Å³) | First radius (Å) | Second radius (Å) |
| --- | --- | --- | --- | --- | --- |
| N10–N8 | 1.097 | 1 | 4.813 | 0.55 | 0.55 |
| N11–N14 | 1.097 | 1 | 4.815 | 0.55 | 0.55 |
| N16–N3 | 1.097 | 1 | 4.816 | 0.55 | 0.55 |
| N1–N6 | 1.098 | 1 | 4.810 | 0.55 | 0.55 |
| N12–N13 | 1.098 | 1 | 4.812 | 0.55 | 0.55 |
| N15–N5 | 1.098 | 1 | 4.811 | 0.55 | 0.55 |
| N17–N2 | 1.098 | 1 | 4.808 | 0.55 | 0.55 |
| Ta4–N18 | 1.975 | 1 | 0.983 | 1.05 | 0.93 |
| Ta4–N18 | 1.976 | 1 | 0.983 | 1.05 | 0.93 |
| Ta5–N18 | 2.018 | 1 | 0.913 | 1.07 | 0.95 |
| Ta1–N7 | 2.019 | 2 | 0.933 | 1.07 | 0.95 |
| Ta2–N7 | 2.074 | 1 | 0.831 | 1.08 | 1.00 |
| Ta4–N4 | 2.081 | 1 | 0.744 | 1.10 | 0.98 |
| Ta2–N4 | 2.096 | 1 | 0.735 | 1.09 | 1.01 |
| Ta3–N9 | 2.141 | 1 | 0.696 | 1.11 | 1.03 |
| Ta3–N9 | 2.143 | 1 | 0.693 | 1.11 | 1.03 |
| Ta5–N4 | 2.172 | 1 | 0.655 | 1.13 | 1.04 |
| Ta5–N4 | 2.174 | 1 | 0.651 | 1.13 | 1.04 |
| Ta1–N9 | 2.188 | 1 | 0.660 | 1.14 | 1.05 |
| Ta3–N4 | 2.211 | 1 | 0.574 | 1.15 | 1.06 |
| Ta3–N7 | 2.342 | 1 | 0.454 | 1.19 | 1.15 |
| Ta2–N9 | 2.391 | 1 | 0.385 | 1.22 | 1.17 |
| Ta2–N9 | 2.396 | 1 | 0.380 | 1.22 | 1.17 |
| As2–Se1 | 2.347 | 1 | 0.620 | 1.13 | 1.22 |
| As4–Se8 | 2.351 | 1 | 0.654 | 1.13 | 1.22 |
| As1–As5 | 2.447 | 1 | 0.553 | 1.22 | 1.22 |
| As4–As5 | 2.475 | 1 | 0.547 | 1.24 | 1.24 |
| As4–As5 | 2.476 | 1 | 0.546 | 1.24 | 1.24 |
| Sb3–Se8 | 2.549 | 1 | 0.528 | 1.22 | 1.33 |
| Sb1–Se5 | 2.564 | 1 | 0.538 | 1.23 | 1.33 |
| Sb2–Se2 | 2.596 | 1 | 0.492 | 1.25 | 1.35 |
| Sb2–Se2 | 2.598 | 1 | 0.491 | 1.25 | 1.35 |
| Sb1–Se7 | 2.671 | 1 | 0.438 | 1.28 | 1.39 |
| Sb1–Se7 | 2.675 | 1 | 0.435 | 1.28 | 1.39 |
| Sb4–As3 | 2.617 | 2 | 0.474 | 1.31 | 1.31 |
| Sb3–As1 | 2.623 | 2 | 0.486 | 1.31 | 1.31 |
| Ta4–Se6 | 2.388 | 1 | 0.710 | 1.17 | 1.22 |
| Ta1–Se3 | 2.554 | 1 | 0.535 | 1.23 | 1.33 |
| Ta3–Se6 | 2.591 | 1 | 0.467 | 1.24 | 1.35 |
| Ta5–Se4 | 2.626 | 1 | 0.478 | 1.26 | 1.37 |
| Ta5–Se4 | 2.634 | 1 | 0.471 | 1.26 | 1.37 |
| Ta2–Se1 | 2.707 | 1 | 0.386 | 1.27 | 1.43 |
| Ta2–Se1 | 2.709 | 1 | 0.384 | 1.27 | 1.44 |
| Ta3–Se3 | 2.729 | 2 | 0.377 | 1.28 | 1.45 |
| Ta1–Se7 | 2.741 | 1 | 0.379 | 1.29 | 1.45 |
| Ta1–Se5 | 2.804 | 1 | 0.335 | 1.29 | 1.51 |
| Ta1–Se5 | 2.805 | 1 | 0.335 | 1.29 | 1.51 |
| Sb2–Sb4 | 2.887 | 1 | 0.394 | 1.44 | 1.44 |
| Ta5–As2 | 2.670 | 1 | 0.374 | 1.31 | 1.36 |
| Ta4–As3 | 2.672 | 1 | 0.448 | 1.28 | 1.39 |
| Ta2–As2 | 2.819 | 1 | 0.321 | 1.35 | 1.47 |
| Ta2–As2 | 2.826 | 1 | 0.317 | 1.36 | 1.47 |
| Ta2–Ta3 | 2.639 | 1 | 0.520 | 1.32 | 1.32 |
| Ta1–Ta3 | 3.060 | 1 | 0.243 | 1.53 | 1.53 |
| Ta1–Ta3 | 3.061 | 1 | 0.243 | 1.53 | 1.53 |

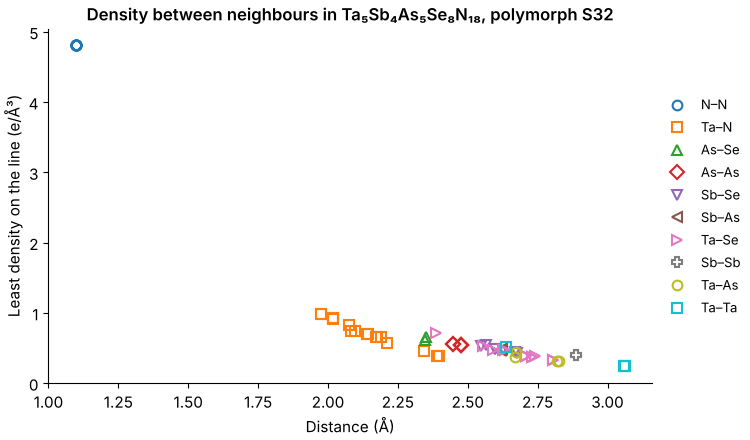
The least electron density on the straight line between each pair of neighbours, against their distance.

This is the density in e/Å³ along the densest contact of each pair of elements, against the share of the way from the first atom to the second.

| Share | N–N, 1.10 Å | Ta–N, 1.98 Å | As–Se, 2.35 Å | As–As, 2.45 Å | Sb–Se, 2.56 Å | Sb–As, 2.62 Å | Ta–Se, 2.39 Å | Sb–Sb, 2.89 Å | Ta–As, 2.67 Å | Ta–Ta, 2.64 Å |
| --- | --- | --- | --- | --- | --- | --- | --- | --- | --- | --- |
| 0.15 | 23.8 | 97 | 29.2 | 25.1 | 25.7 | 24.6 | 43.4 | 19.8 | 26.5 | 27.9 |
| 0.20 | 9.44 | 28.2 | 8.33 | 6.82 | 11.4 | 10.4 | 13.1 | 6.9 | 9.01 | 9.34 |
| 0.25 | 6.05 | 11.7 | 2.71 | 2.26 | 4.2 | 3.74 | 5.91 | 2.32 | 4 | 4.27 |
| 0.30 | 5.25 | 6.1 | 1.27 | 1.12 | 1.7 | 1.52 | 2.92 | 1.01 | 1.83 | 2.06 |
| 0.35 | 5.03 | 3.38 | 0.86 | 0.784 | 0.892 | 0.823 | 1.55 | 0.613 | 0.917 | 1.1 |
| 0.40 | 4.92 | 1.96 | 0.714 | 0.644 | 0.629 | 0.585 | 0.964 | 0.47 | 0.57 | 0.712 |
| 0.45 | 4.84 | 1.28 | 0.664 | 0.577 | 0.549 | 0.506 | 0.752 | 0.41 | 0.46 | 0.559 |
| 0.50 | 4.82 | 1.01 | 0.658 | 0.553 | 0.542 | 0.487 | 0.711 | 0.394 | 0.454 | 0.52 |
| 0.55 | 4.84 | 1 | 0.709 | 0.578 | 0.587 | 0.511 | 0.764 | 0.413 | 0.503 | 0.562 |
| 0.60 | 4.92 | 1.16 | 0.815 | 0.649 | 0.684 | 0.582 | 0.883 | 0.475 | 0.602 | 0.722 |
| 0.65 | 5.03 | 1.47 | 0.995 | 0.787 | 0.843 | 0.697 | 1.07 | 0.621 | 0.741 | 1.13 |
| 0.70 | 5.25 | 1.94 | 1.37 | 1.13 | 1.11 | 0.945 | 1.41 | 1.02 | 0.985 | 2.11 |
| 0.75 | 6.05 | 2.58 | 2.56 | 2.26 | 1.82 | 1.69 | 2.46 | 2.32 | 1.64 | 4.35 |
| 0.80 | 9.45 | 3.33 | 7.57 | 6.82 | 4.88 | 4.81 | 7.01 | 6.9 | 4.41 | 9.44 |
| 0.85 | 23.8 | 4.44 | 28.5 | 25.1 | 19.9 | 19 | 26.8 | 19.7 | 17.5 | 27.9 |

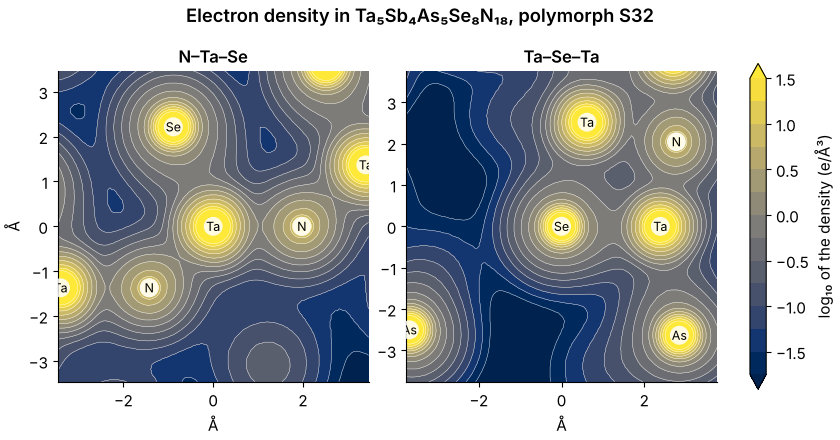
The density of all electrons in planes through N–Ta–Se and Ta–Se–Ta, with contours a quarter of a decade apart. Atoms within 0.35 Å of a plane are labelled.

The electron localisation function, ELF, is near 1 where electrons pair, 0.5 in a uniform gas, and near 0 between closed shells. It was found from the smooth valence orbitals on a grid of 24×80×126 points, so it is only qualitative near a nucleus, and means nothing inside the cores. These are its values along the same lines.

| Share | N–N | Ta–N | As–Se | As–As | Sb–Se | Sb–As | Ta–Se | Sb–Sb | Ta–As | Ta–Ta |
| --- | --- | --- | --- | --- | --- | --- | --- | --- | --- | --- |
| 0.25 | 0.51 | 0.83 | 0.54 | 0.59 | 0.20 | 0.22 | 0.78 | 0.32 | 0.80 | 0.78 |
| 0.30 | 0.66 | 0.79 | 0.63 | 0.68 | 0.34 | 0.37 | 0.65 | 0.45 | 0.62 | 0.63 |
| 0.35 | 0.77 | 0.67 | 0.68 | 0.71 | 0.43 | 0.45 | 0.44 | 0.51 | 0.38 | 0.47 |
| 0.40 | 0.83 | 0.48 | 0.69 | 0.72 | 0.47 | 0.49 | 0.32 | 0.59 | 0.29 | 0.41 |
| 0.45 | 0.86 | 0.31 | 0.71 | 0.73 | 0.57 | 0.60 | 0.38 | 0.71 | 0.42 | 0.45 |
| 0.50 | 0.87 | 0.29 | 0.75 | 0.74 | 0.71 | 0.72 | 0.55 | 0.77 | 0.66 | 0.49 |
| 0.55 | 0.86 | 0.44 | 0.78 | 0.74 | 0.79 | 0.76 | 0.70 | 0.72 | 0.81 | 0.45 |
| 0.60 | 0.83 | 0.65 | 0.80 | 0.73 | 0.82 | 0.75 | 0.79 | 0.60 | 0.84 | 0.42 |
| 0.65 | 0.77 | 0.80 | 0.79 | 0.72 | 0.82 | 0.75 | 0.81 | 0.52 | 0.84 | 0.49 |
| 0.70 | 0.66 | 0.84 | 0.76 | 0.69 | 0.80 | 0.73 | 0.79 | 0.46 | 0.82 | 0.66 |
| 0.75 | 0.51 | 0.81 | 0.70 | 0.60 | 0.75 | 0.65 | 0.73 | 0.32 | 0.76 | 0.80 |

| Pair | Mean ELF where the density is least |
| --- | --- |
| N–N | 0.87 |
| Ta–N | 0.32 |
| As–Se | 0.69 |
| As–As | 0.76 |
| Sb–Se | 0.61 |
| Sb–As | 0.70 |
| Ta–Se | 0.42 |
| Sb–Sb | 0.77 |
| Ta–As | 0.42 |
| Ta–Ta | 0.31 |

Its maxima above 0.6 that lie over 0.45 Å from every nucleus mark bonding pairs, lone pairs, or the closed outer shell of an anion or a cation. One this close to a heavy atom can lie inside its core. In a void with almost no density the function is unreliable. Those over 0.5 Å beyond the nearest atom's covalent radius aren't listed. This is the highest beside each site.

| Nearest site | ELF | Fractional position | Distance (Å) | Next nearest | Its distance (Å) |
| --- | --- | --- | --- | --- | --- |
| N10 | 0.97 | 0.250 0.788 0.405 | 0.72 | N8 | 1.82 |
| N14 | 0.97 | 0.208 0.075 0.492 | 0.69 | N11 | 1.78 |
| N5 | 0.97 | 0.708 0.712 0.310 | 0.69 | N15 | 1.79 |
| N13 | 0.97 | 0.917 0.300 0.429 | 0.73 | N12 | 1.82 |
| N6 | 0.97 | 0.917 0.975 0.373 | 0.68 | N1 | 1.78 |
| N17 | 0.97 | 0.792 0.325 0.587 | 0.71 | N2 | 1.80 |
| N3 | 0.97 | 0.292 0.412 0.492 | 0.74 | N16 | 1.83 |
| N2 | 0.97 | 0.708 0.150 0.563 | 0.66 | N17 | 1.76 |
| N16 | 0.97 | 0.917 0.550 0.405 | 0.68 | N3 | 1.77 |
| N12 | 0.97 | 0.542 0.188 0.381 | 0.67 | N13 | 1.77 |
| N8 | 0.97 | 0.583 0.662 0.508 | 0.76 | N10 | 1.86 |
| N15 | 0.97 | 0.875 0.888 0.238 | 0.76 | N5 | 1.85 |
| N11 | 0.97 | 0.667 0.912 0.500 | 0.68 | N14 | 1.78 |
| N1 | 0.97 | 0.292 0.075 0.286 | 0.70 | N6 | 1.79 |
| Se8 | 0.94 | 0.708 0.475 0.286 | 0.87 | As4 | 2.77 |
| Se1 | 0.94 | 0.125 0.538 0.603 | 0.87 | As2 | 2.75 |
| Se2 | 0.94 | 0.292 0.988 0.135 | 0.84 | Sb2 | 2.95 |
| Se3 | 0.93 | 0.083 0.425 0.968 | 0.87 | As1 | 3.06 |
| Se7 | 0.93 | 0.208 0.288 0.683 | 0.88 | N17 | 2.77 |
| Se5 | 0.93 | 0.708 0.238 0.921 | 0.84 | Sb2 | 2.69 |
| As4 | 0.93 | 0.417 0.712 0.183 | 1.34 | N5 | 2.79 |
| Se4 | 0.93 | 0.375 0.012 0.635 | 0.91 | N14 | 2.91 |
| Se6 | 0.92 | 0.417 0.662 0.984 | 0.82 | As5 | 2.93 |
| As2 | 0.89 | 0.000 0.800 0.563 | 1.30 | N11 | 2.61 |
| Sb3 | 0.88 | 0.667 0.200 0.262 | 1.53 | N1 | 2.66 |
| As5 | 0.88 | 0.000 0.612 0.040 | 1.23 | Se6 | 2.66 |
| N7 | 0.88 | 0.458 0.450 0.778 | 0.66 | Ta1 | 1.44 |
| As1 | 0.87 | 0.125 0.325 0.071 | 1.27 | Sb2 | 3.00 |
| Sb4 | 0.87 | 0.875 0.850 0.048 | 1.52 | As5 | 3.53 |
| Ta4 | 0.87 | 0.417 0.862 0.825 | 0.51 | N18 | 1.79 |
| Ta2 | 0.86 | 0.667 0.612 0.722 | 0.48 | N7 | 1.93 |
| Ta1 | 0.86 | 0.125 0.450 0.794 | 0.46 | N7 | 1.84 |
| Ta3 | 0.86 | 0.417 0.612 0.849 | 0.45 | N9 | 1.86 |
| N18 | 0.86 | 0.042 0.900 0.825 | 0.66 | Ta4 | 1.50 |
| Ta5 | 0.86 | 0.875 0.800 0.746 | 0.47 | N4 | 1.76 |
| N9 | 0.85 | 0.167 0.612 0.810 | 0.63 | Ta3 | 1.55 |
| N4 | 0.85 | 0.625 0.762 0.770 | 0.63 | Ta5 | 1.58 |
| As3 | 0.84 | 0.333 0.938 0.889 | 1.01 | Ta4 | 1.68 |
| Sb2 | 0.84 | 0.667 0.262 0.032 | 1.44 | Se5 | 3.08 |
| Sb1 | 0.76 | 0.792 0.075 0.754 | 1.43 | N18 | 2.52 |

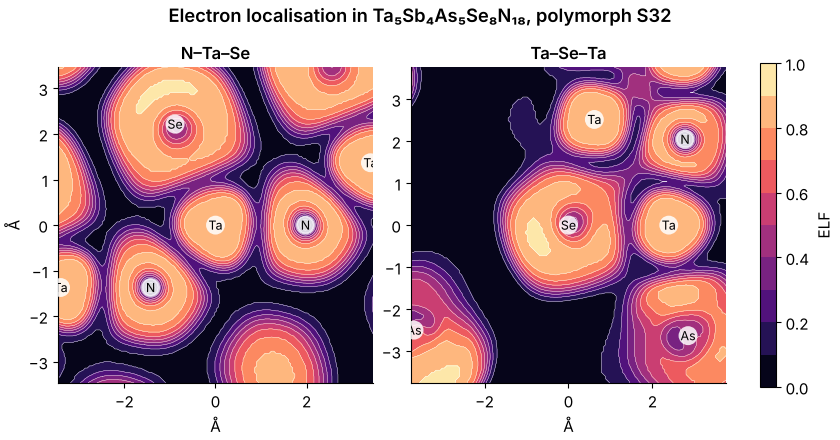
The electron localisation function of the valence electrons in planes through N–Ta–Se and Ta–Se–Ta. Atoms within 0.35 Å of a plane are labelled, and values inside their cores mean nothing. Any specks or ragged edges where the density is low are numerical noise.

VASP averages an electron's electrostatic energy in the smooth density over a small sphere round each nucleus. Between atoms of one element, a lower energy tends to bind the core electrons more tightly. It isn't a core level, which also feels exchange and correlation, and the true shape of the atom's own shells inside its sphere. So calculated core levels can split by more or less. These are VASP's values in eV, with the atoms in order of atomic number.

```
 average (electrostatic) potential at core
       1-126.6928       2-126.5717       3-126.6147       4-125.1695       5-126.6882
       6-126.6872       7-124.2102       8-126.7432       9-124.4166      10-126.7295
      11-126.6241      12-126.8304      13-126.8248      14-126.6245      15-126.6872
      16-126.6155      17-126.5826      18-124.3335      19 -39.0973      20 -39.4848
      21 -39.0096      22 -39.5692      23 -39.3181      24 -60.9116      25 -60.3076
      26 -60.2194      27 -59.5710      28 -60.1453      29 -60.0872      30 -60.6534
      31 -60.1236      32 -90.9038      33 -90.3780      34 -89.9762      35 -90.0100
      36 -99.1607      37 -98.9240      38 -98.8522      39 -98.9325      40 -99.6349
```

| Site | Energy at the core (eV) | Below the element's mean (eV) | Madelung potential of the Bader charges (V) | Of the nominal charges (V) |
| --- | --- | --- | --- | --- |
| Ta1 | -99.161 | +0.06 | -16.46 | +55.90 |
| Ta2 | -98.924 | -0.18 | -12.34 | +11.65 |
| Ta3 | -98.852 | -0.25 | -12.11 | +93.53 |
| Ta4 | -98.933 | -0.17 | -15.32 | +112.45 |
| Ta5 | -99.635 | +0.53 | -13.63 | +27.06 |
| Sb1 | -90.904 | +0.59 | -5.74 | +67.02 |
| Sb2 | -90.378 | +0.06 | -4.37 | +120.48 |
| Sb3 | -89.976 | -0.34 | -5.31 | +6.56 |
| Sb4 | -90.010 | -0.31 | -1.62 | +162.18 |
| As1 | -39.097 | -0.20 | +1.79 | +115.82 |
| As2 | -39.485 | +0.19 | +6.59 | -71.23 |
| As3 | -39.010 | -0.29 | +8.21 | +166.52 |
| As4 | -39.569 | +0.27 | -3.37 | +52.16 |
| As5 | -39.318 | +0.02 | -1.49 | +130.44 |
| Se1 | -60.912 | +0.66 | +5.23 | -25.11 |
| Se2 | -60.308 | +0.06 | +3.72 | +91.13 |
| Se3 | -60.219 | -0.03 | +9.86 | +176.16 |
| Se4 | -59.571 | -0.68 | +9.20 | +3.75 |
| Se5 | -60.145 | -0.11 | +9.05 | +167.62 |
| Se6 | -60.087 | -0.17 | +10.35 | +194.55 |
| Se7 | -60.653 | +0.40 | +6.36 | +35.18 |
| Se8 | -60.124 | -0.13 | +0.68 | -13.82 |
| N1 | -126.693 | +0.49 | -1.78 | -149.96 |
| N2 | -126.572 | +0.37 | – | -168.82 |
| N3 | -126.615 | +0.41 | -3.36 | -210.37 |
| N4 | -125.169 | -1.03 | +28.20 | +150.61 |
| N5 | -126.688 | +0.49 | -3.08 | -123.28 |
| N6 | -126.687 | +0.48 | -2.59 | -189.47 |
| N7 | -124.210 | -1.99 | +23.28 | +121.77 |
| N8 | -126.743 | +0.54 | -2.34 | -193.05 |
| N9 | -124.417 | -1.79 | +24.68 | +149.37 |
| N10 | -126.730 | +0.53 | -3.09 | -208.72 |
| N11 | -126.624 | +0.42 | -2.24 | -195.31 |
| N12 | -126.830 | +0.63 | -2.53 | -197.99 |
| N13 | -126.825 | +0.62 | -2.70 | -207.17 |
| N14 | -126.624 | +0.42 | -2.24 | -207.61 |
| N15 | -126.687 | +0.48 | -2.51 | -99.24 |
| N16 | -126.615 | +0.41 | -3.65 | -204.83 |
| N17 | -126.583 | +0.38 | -3.01 | -159.87 |
| N18 | -124.334 | -1.87 | +24.39 | +182.35 |

The Madelung potentials are Ewald sums over point charges at the other nuclei. A higher one binds electrons more tightly, but it leaves out the atom's own charge and the shapes of its neighbours, so it need not follow small shifts. Their energy, E = ½ Σ qV, is -4.49 eV per atom with the Bader charges and 121.61 with the nominal ones.

## Optical properties of Ta5Sb4As5Se8N18 in polymorph S32

It is one ordered structure, in space group P1.

#### Set-up

The cell has 40 atoms, and these vectors in Å, which fix the axes x, y and z and all fractional coordinates: a₁ = (3.6652, 0.0048, 0.0078); a₂ = (1.8467, 12.7107, 0.0486); a₃ = (0.6281, 4.4363, 20.0510). The ground state is that of r²SCAN+rVV10 in VASP, at 600 eV on a 6×2×1 mesh, with 338 valence electrons.

```
       N       E                     dE             d eps       ncg     rms          rms(c)
DAV:   1    -0.715299600746E+03   -0.71530E+03   -0.11344E+01  5664   0.178E+01    0.765E+01
DAV:   2    -0.715257048664E+03    0.42552E-01   -0.84403E-01  6232   0.859E+00    0.503E+01
DAV:   3    -0.715274483933E+03   -0.17435E-01   -0.36802E-01  6536   0.374E+00    0.321E+00
DAV:   4    -0.715265222601E+03    0.92613E-02   -0.96542E-02  6064   0.187E+00    0.648E-01
DAV:   5    -0.715264502325E+03    0.72028E-03   -0.24306E-02  6496   0.785E-01    0.285E-01
DAV:   6    -0.715264676503E+03   -0.17418E-03   -0.61846E-03  6304   0.381E-01    0.207E-01
DAV:   7    -0.715264698580E+03   -0.22077E-04   -0.12659E-03  6136   0.166E-01    0.702E-02
DAV:   8    -0.715264692849E+03    0.57308E-05   -0.44676E-04  4824   0.100E-01    0.330E-02
DAV:   9    -0.715264697270E+03   -0.44202E-05   -0.16978E-04  4152   0.656E-02    0.136E-02
DAV:  10    -0.715264696912E+03    0.35814E-06   -0.55031E-05  2896   0.509E-02
   1 F= -.71526470E+03 E0= -.71526470E+03  d E =-.398853E-22
```

Its density was then held while many empty bands were found on other meshes. ε₂ is the sum of the squared dipoles of all the vertical transitions at each energy, broadened by Gaussians of 0.1 eV, since tetrahedra need too much memory in so large a cell. This treats electrons and holes as independent, so it has no excitons, no local fields and no transitions that need a phonon. These are the optical run's main settings.

```
ENCUT = 600
NBANDS = 432
ISMEAR = 0
SIGMA = 0.1
METAGGA = R2SCAN
LUSE_VDW = True
BPARAM = 11.95
CPARAM = 0.0093
ICHARG = 11
LOPTICS = True
OMEGAMAX = 120
NEDOS = 12001
CSHIFT = 1e-06
```

#### Convergence

Both meshes are moved off Γ by half a step, along each axis that has more than one point. A point that lies right on a light band's edge gives that edge too much weight. Here the edge isn't at Γ, so the mesh whose least direct gap is nearer the true one may overshoot, and the other fall short.

On the 6×1×1 mesh VASP's real part begins with the static tensor:

```
  frequency dependent      REAL DIELECTRIC FUNCTION (independent particle, no local field effects) density-density
     E(ev)        X           Y           Z
    0.000000    8.832333    8.095509    8.079149
```

On the 8×2×2 mesh VASP's real part begins with the static tensor:

```
  frequency dependent      REAL DIELECTRIC FUNCTION (independent particle, no local field effects) density-density
     E(ev)        X           Y           Z
    0.000000    8.911894    7.966846    8.063984
```

| Mesh | Distinct points | Bands | Complete to (eV) | Least direct gap (eV) | ε₁(0) along x | Along y | Along z | Mean |
| --- | --- | --- | --- | --- | --- | --- | --- | --- |
| 6×1×1 | 3 | 432 | 22.56 | 0.947 | 8.827 | 8.091 | 8.077 | 8.332 |
| 8×2×2 | 16 | 432 | 22.23 | 0.837 | 8.907 | 7.962 | 8.059 | 8.309 |

A run is complete up to its top band's lowest level, measured from the valence top. VASP rounds the number of bands up to suit its processors, so two meshes can have unlike numbers. The finer mesh is the one used from here on. As a check, the static limit was also summed directly from the dipoles at the mesh's points, as ε = 1 + (8π e²/V) Σ w r²/ΔE, where r² is the squared dipole as a mean over x, y and z, with e² = 14.400 eV Å, V = 933.16 Å³ and w each point's weight with its spins. That gives 8.309, against 8.314 from VASP. Up to 20 eV, where both runs are complete, this sum is 8.242 on the coarser mesh and 8.220 on the finer. The table shows how this sum and the oscillator strengths build up with the transitions' energy.

| Up to (eV) | ε₁(0) so far | Electrons' worth of strength |
| --- | --- | --- |
| 1 | 1.018 | 0.01 |
| 2 | 2.014 | 1.73 |
| 3 | 3.511 | 8.13 |
| 4 | 4.724 | 18.11 |
| 5 | 5.763 | 32.35 |
| 6 | 6.495 | 47.21 |
| 7 | 6.969 | 60.59 |
| 8 | 7.267 | 71.90 |
| 10 | 7.687 | 94.85 |
| 12 | 7.948 | 115.46 |
| 14 | 8.085 | 130.62 |
| 16 | 8.148 | 140.19 |
| 18 | 8.190 | 148.41 |
| 20 | 8.220 | 155.71 |
| 22 | 8.242 | 161.98 |
| 24 | 8.257 | 167.65 |
| 26 | 8.268 | 172.28 |
| 28 | 8.275 | 175.71 |
| 30 | 8.278 | 177.16 |
| all | 8.309 | 214.15 |

A complete set of bands would give about the cell's 338 electrons, so 124 are missing, all in transitions above 22.23 eV. One electron's strength at the energy ΔE adds (4π e² ħ²/mV)/ΔE² = 1.48 eV²/ΔE² to the static permittivity. So the permittivity here is too low, by at most 124 × 1.48/22.23² = 0.37, and by less as far as those transitions lie higher.

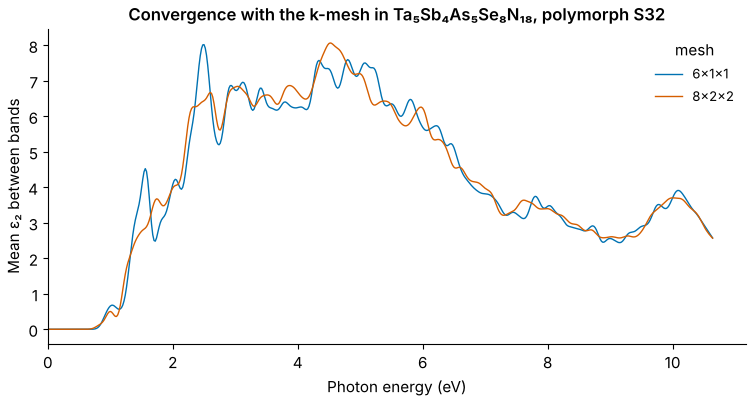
The mean ε₂ of transitions between bands on each k-mesh, as calculated, with no shift and no further smoothing.

#### The gap

The band edges were sought on the finer mesh and in a further run at the held density, at Γ and at the band edges' own points. These are VASP's levels in eV round the gap, where the edges and the least direct gap lie.

```
 k-point     2 :       0.0000    0.5000    0.0000
  band No.  band energies     occupation
    168       1.9944      2.00000
    169       2.3164      2.00000
    170       2.9641      0.00000
    171       3.0881      0.00000
 k-point     5 :      -0.4375    0.2500    0.2500
  band No.  band energies     occupation
    168       1.1723      2.00000
    169       1.5187      2.00000
    170       2.7530      0.00004
    171       3.1541      0.00000
```

So r²SCAN+rVV10 has the valence top at (0, 0.5, 0) and the conduction bottom at (-0.438, 0.25, 0.25), and its gap is 2.7530 − 2.3164 = 0.437 eV. The least direct gap is 0.648 eV, at (0, 0.5, 0).

A semilocal functional tends to make gaps too narrow, so the levels were calculated again in the hybrid HSE06. A gap needs fewer k-points than a spectrum does. It was run at 500 eV on a 5×2×1 mesh, with the band edges' own points added at no weight where the mesh lacks them. r²SCAN was run first with the same settings and no rVV10, to give the starting orbitals and a gap to compare with.

```
 k-point     4 :       0.0000    0.5000    0.0000
  band No.  band energies     occupation
    168       2.0184      2.00000
    169       2.3357      2.00000
    170       2.9896      0.00000
    171       3.1063      0.00000
 k-point     6 :       0.4000    0.5000    0.0000
  band No.  band energies     occupation
    168       1.2920      2.00000
    169       1.5029      2.00000
    170       2.8257      0.00000
    171       3.2007      0.00000
```

Its gap is 2.8257 − 2.3357 = 0.490 eV, and its least direct gap among these few points 0.654 eV. The hybrid then took these settings and cycles.

```
ENCUT = 500
NBANDS = 208
GGA = PE
LHFCALC = True
HFSCREEN = 0.20787
PRECFOCK = Fast
```

```
       N       E                     dE             d eps       ncg     rms          rms(c)
DAV:   1    -0.360312808560E+03   -0.36031E+03   -0.15028E+01  4624   0.216E+01    0.197E+02
DAV:   2    -0.360447201412E+03   -0.13439E+00   -0.11668E+00  5488   0.687E+00    0.223E+02
DAV:   3    -0.360423886412E+03    0.23315E-01   -0.99456E-02  5440   0.119E+00    0.199E+02
DAV:   4    -0.360415213872E+03    0.86725E-02   -0.55397E-02  4928   0.623E-01    0.173E+02
DAV:   5    -0.360413444984E+03    0.17689E-02   -0.12652E-02  4960   0.337E-01    0.139E+02
DAV:   6    -0.360413466371E+03   -0.21387E-04   -0.69203E-03  3792   0.235E-01    0.112E+02
DAV:   7    -0.360413980973E+03   -0.51460E-03   -0.22248E-03  2512   0.211E-01    0.869E+01
DAV:   8    -0.360414493211E+03   -0.51224E-03   -0.19452E-03  2464   0.362E-01    0.684E+01
DAV:   9    -0.360414957820E+03   -0.46461E-03   -0.17222E-03  2528   0.293E-01    0.550E+01
DAV:  10    -0.360415284719E+03   -0.32690E-03   -0.71988E-04  2176   0.434E-01
   1 F= -.36041528E+03 E0= -.36041528E+03  d E =-.178480E-71
```

These are its levels at every point that was run.

```
 k-point     1 :       0.0000    0.0000    0.0000
  band No.  band energies     occupation
    168       1.8441      2.00000
    169       2.0876      2.00000
    170       3.2165      0.00000
    171       3.3115      0.00000
 k-point     2 :       0.2000    0.0000    0.0000
  band No.  band energies     occupation
    168       1.4051      2.00000
    169       1.6957      2.00000
    170       3.3627      0.00000
    171       3.4546      0.00000
 k-point     3 :       0.4000    0.0000    0.0000
  band No.  band energies     occupation
    168       1.1012      2.00000
    169       1.2646      2.00000
    170       3.0316      0.00000
    171       3.3529      0.00000
 k-point     4 :       0.0000    0.5000    0.0000
  band No.  band energies     occupation
    168       1.8282      2.00000
    169       2.0880      2.00000
    170       3.2014      0.00000
    171       3.2908      0.00000
 k-point     5 :       0.2000    0.5000    0.0000
  band No.  band energies     occupation
    168       1.4151      2.00000
    169       1.6963      2.00000
    170       3.3477      0.00000
    171       3.4444      0.00000
 k-point     6 :       0.4000    0.5000    0.0000
  band No.  band energies     occupation
    168       1.0902      2.00000
    169       1.2622      2.00000
    170       2.9928      0.00000
    171       3.4020      0.00000
 k-point     7 :       0.5000    0.5000    0.0000
  band No.  band energies     occupation
    168       0.9536      2.00000
    169       1.3367      2.00000
    170       2.9963      0.00000
    171       3.3074      0.00000
```

The valence top lies at (0, 0.5, 0) and the conduction bottom at (0.4, 0.5, 0), so the gap is 2.9928 − 2.0880 = 0.905 eV. Among these points the least direct gap is 1.113 eV, at (0, 0.5, 0). At the same settings the hybrid thus changes the gap by +0.415 eV. Those settings, with no rVV10, a lower cutoff and fewer points, take the gap from r²SCAN+rVV10's 0.437 to 0.490 eV, which no error bar here covers. Against the gap of the spectrum's own bands, HSE06's lies 0.9048 − 0.4366 = 0.4682 eV higher. Moving all their empty levels up by that puts their least direct gap at 0.648 + 0.468 = 1.12 eV.

For an error bar both were run again on a 4×1×1 mesh. First r²SCAN, then HSE06:

```
 k-point     4 :       0.0000    0.5000    0.0000
  band No.  band energies     occupation
    168       2.0253      2.00000
    169       2.3419      2.00000
    170       2.9891      0.00000
    171       3.1047      0.00000
 k-point     5 :       0.5000    0.5000    0.0000
  band No.  band energies     occupation
    168       1.1490      2.00000
    169       1.5676      2.00000
    170       2.8222      0.00000
    171       3.1216      0.00000
```

```
 k-point     4 :       0.0000    0.5000    0.0000
  band No.  band energies     occupation
    168       1.8349      2.00000
    169       2.0876      2.00000
    170       3.2011      0.00000
    171       3.2885      0.00000
 k-point     5 :       0.5000    0.5000    0.0000
  band No.  band energies     occupation
    168       0.9604      2.00000
    169       1.3338      2.00000
    170       2.9919      0.00000
    171       3.3078      0.00000
```

Here the gaps are 2.8222 − 2.3419 = 0.480 eV and 2.9919 − 2.0876 = 0.904 eV, so the hybrid's change is +0.424 eV. HSE06's gaps on the two meshes differ by |0.9048 − 0.9043| = 0.0005 eV.

Heavy atoms' orbitals make up part of the band edges, so r²SCAN was also run with spinors and spin–orbit coupling, self-consistently on a 3×1×1 mesh with the band edges' own points added. These are the edges without the coupling, and then with it, where each level holds one electron.

```
 k-point     3 :       0.0000    0.5000    0.0000
  band No.  band energies     occupation
    168       2.0255      2.00000
    169       2.3629      2.00000
    170       3.0061      0.00000
    171       3.1000      0.00000
 k-point     4 :       0.5000    0.5000    0.0000
  band No.  band energies     occupation
    168       1.1699      2.00000
    169       1.5753      2.00000
    170       2.8324      0.00000
    171       3.1159      0.00000
```

```
 k-point     4 :       0.0000    0.5000    0.0000
  band No.  band energies     occupation
    335       2.0597      1.00000
    336       2.0598      1.00000
    337       2.3574      1.00000
    338       2.3574      1.00000
    339       2.9797      0.00000
    340       2.9798      0.00000
    341       3.1093      0.00000
    342       3.1095      0.00000
 k-point     5 :       0.5000    0.5000    0.0000
  band No.  band energies     occupation
    335       1.1916      1.00000
    336       1.1918      1.00000
    337       1.5796      1.00000
    338       1.5796      1.00000
    339       2.8275      0.00000
    340       2.8278      0.00000
    341       3.1022      0.00000
    342       3.1026      0.00000
```

The gap goes from 2.8324 − 2.3629 = 0.470 eV to 2.8275 − 2.3574 = 0.470 eV, a change of +0.001 eV. Added to HSE06's gap, that gives 0.91 eV. The spectrum below leaves the coupling out.

#### Which transitions are allowed

A transition's oscillator strength along an axis is f = ΔE |r|² / (ħ²/2m), with r the dipole between its two states, read from VASP's file WAVEDER. It is added up over degenerate levels, for one spin. ħ²/2m is 3.810 eV Å². Here and below, physical constants are CODATA's. V1 is the highest filled band and C1 the lowest empty one. Here a transition counts as allowed if f reaches 0.05 along some axis, as forbidden if it stays under 0.001, and as weak in between. These are the lowest at the points of the further run, among those from at most the 11 highest filled bands to at most the 7 lowest empty ones, with r²SCAN+rVV10's own energies.

At (0.062, -0.25, 0.25):

| ΔE (eV) | From | To | r² along x, y, z (Å²) | f along x | f along y | f along z | Kind |
| --- | --- | --- | --- | --- | --- | --- | --- |
| 0.837 | V1 (Se p 72% and As p 21%) | C1 (Ta d 72%) | 0.0389, 0.0200, 0.1153 | 0.0086 | 0.0044 | 0.0253 | weak |
| 0.982 | V1 (Se p 72% and As p 21%) | C2 (Ta d 68% and Se p 17%) | 0.0104, 0.0164, 0.0342 | 0.0027 | 0.0042 | 0.0088 | weak |
| 1.006 | V2 (Sb p 27%, As p 24%, Se p 23% and Ta d 10%) | C1 (Ta d 72%) | 0.6293, 0.0892, 0.1236 | 0.1661 | 0.0236 | 0.0326 | allowed |
| 1.150 | V2 (Sb p 27%, As p 24%, Se p 23% and Ta d 10%) | C2 (Ta d 68% and Se p 17%) | 0.0064, 0.0687, 0.0180 | 0.0019 | 0.0207 | 0.0054 | weak |
| 1.273 | V3 (Ta d 26%, Se p 25% and As p 22%) | C1 (Ta d 72%) | 0.0049, 0.2001, 0.2423 | 0.0016 | 0.0669 | 0.0810 | allowed |
| 1.325 | V1 (Se p 72% and As p 21%) | C3 (Ta d 55% and Se p 18%) | 0.0351, 0.0018, 0.0216 | 0.0122 | 0.0006 | 0.0075 | weak |
| 1.367 | V1 (Se p 72% and As p 21%) | C4 (Ta d 54% and Se p 16%) | 0.0133, 0.0176, 0.0348 | 0.0048 | 0.0063 | 0.0125 | weak |
| 1.370 | V4 (Se p 40%, As p 20%, Ta d 17% and N p 11%) | C1 (Ta d 72%) | 0.1178, 0.2944, 0.2563 | 0.0423 | 0.1058 | 0.0921 | allowed |
| 1.418 | V3 (Ta d 26%, Se p 25% and As p 22%) | C2 (Ta d 68% and Se p 17%) | 1.3083, 0.1447, 0.2414 | 0.4868 | 0.0538 | 0.0898 | allowed |
| 1.489 | V5 (As p 27%, Se p 26%, Ta d 20% and Sb p 12%) | C1 (Ta d 72%) | 0.1034, 0.0362, 0.0016 | 0.0404 | 0.0142 | 0.0006 | weak |
| 1.494 | V2 (Sb p 27%, As p 24%, Se p 23% and Ta d 10%) | C3 (Ta d 55% and Se p 18%) | 0.8019, 0.0811, 0.0504 | 0.3144 | 0.0318 | 0.0198 | allowed |
| 1.514 | V4 (Se p 40%, As p 20%, Ta d 17% and N p 11%) | C2 (Ta d 68% and Se p 17%) | 0.0296, 0.0285, 0.0788 | 0.0118 | 0.0113 | 0.0313 | weak |

At (0, 0.5, 0):

| ΔE (eV) | From | To | r² along x, y, z (Å²) | f along x | f along y | f along z | Kind |
| --- | --- | --- | --- | --- | --- | --- | --- |
| 0.648 | V1 (Se p 73% and As p 23%) | C1 (Ta d 80%) | 0.3050, 0.0000, 0.0002 | 0.0519 | 0.0000 | 0.0000 | allowed |
| 0.772 | V1 (Se p 73% and As p 23%) | C2 (Ta d 64% and Se p 17%) | 0.0006, 0.0016, 0.0056 | 0.0001 | 0.0003 | 0.0011 | weak |
| 0.970 | V2 (Sb p 28%, Se p 24% and As p 22%) | C1 (Ta d 80%) | 0.0003, 0.1547, 0.0018 | 0.0001 | 0.0394 | 0.0004 | weak |
| 1.094 | V2 (Sb p 28%, Se p 24% and As p 22%) | C2 (Ta d 64% and Se p 17%) | 0.3903, 0.0004, 0.0001 | 0.1120 | 0.0001 | 0.0000 | allowed |
| 1.183 | V1 (Se p 73% and As p 23%) | C3 (Ta d 55%, Sb p 13% and Se p 11%) | 0.0872, 0.0000, 0.0000 | 0.0271 | 0.0000 | 0.0000 | weak |
| 1.184 | V3 (Se p 42%, Ta d 19%, As p 16% and N p 12%) | C1 (Ta d 80%) | 0.6415, 0.0012, 0.0016 | 0.1994 | 0.0004 | 0.0005 | allowed |
| 1.240 | V4 (As p 34%, Ta d 18%, Se p 16% and Sb p 14%) | C1 (Ta d 80%) | 0.0017, 0.7982, 0.3456 | 0.0006 | 0.2597 | 0.1124 | allowed |
| 1.257 | V1 (Se p 73% and As p 23%) | C4 (Ta d 52% and Se p 24%) | 0.0004, 0.0005, 0.0017 | 0.0001 | 0.0002 | 0.0006 | forbidden |
| 1.308 | V3 (Se p 42%, Ta d 19%, As p 16% and N p 12%) | C2 (Ta d 64% and Se p 17%) | 0.0013, 0.6745, 0.2404 | 0.0004 | 0.2316 | 0.0826 | allowed |
| 1.364 | V4 (As p 34%, Ta d 18%, Se p 16% and Sb p 14%) | C2 (Ta d 64% and Se p 17%) | 0.7516, 0.0006, 0.0017 | 0.2690 | 0.0002 | 0.0006 | allowed |
| 1.424 | V5 (As p 61% and Sb p 28%) | C1 (Ta d 80%) | 0.1035, 0.0003, 0.0000 | 0.0387 | 0.0001 | 0.0000 | weak |
| 1.443 | V1 (Se p 73% and As p 23%) | C5 (Ta d 27%, As p 16%, Sb p 16%, As s 10% and Se p 10%) | 1.1155, 0.0000, 0.0000 | 0.4225 | 0.0000 | 0.0000 | allowed |

At (0.5, 0.5, 0):

| ΔE (eV) | From | To | r² along x, y, z (Å²) | f along x | f along y | f along z | Kind |
| --- | --- | --- | --- | --- | --- | --- | --- |
| 1.250 | V1 (Ta d 56% and Se p 31%) | C1 (Ta d 44%, Se p 15%, As p 12% and Sb p 11%) | 0.8962, 0.4211, 0.0776 | 0.2940 | 0.1381 | 0.0255 | allowed |
| 1.544 | V1 (Ta d 56% and Se p 31%) | C2 (Ta d 46%, Se p 18% and Sb p 13%) | 0.0082, 0.3163, 0.2069 | 0.0033 | 0.1282 | 0.0839 | allowed |
| 1.659 | V1 (Ta d 56% and Se p 31%) | C3 (Ta d 60% and Se p 17%) | 1.2119, 0.1903, 0.0803 | 0.5277 | 0.0828 | 0.0350 | allowed |
| 1.677 | V2 (As p 45%, Sb p 30% and Se p 14%) | C1 (Ta d 44%, Se p 15%, As p 12% and Sb p 11%) | 0.1746, 0.0002, 0.0097 | 0.0768 | 0.0001 | 0.0043 | allowed |
| 1.756 | V3 (As p 48% and Se p 36%) | C1 (Ta d 44%, Se p 15%, As p 12% and Sb p 11%) | 0.0035, 0.0328, 0.0174 | 0.0016 | 0.0151 | 0.0080 | weak |
| 1.902 | V4 (Sb p 35%, Se p 22%, As p 19% and Ta d 11%) | C1 (Ta d 44%, Se p 15%, As p 12% and Sb p 11%) | 0.0248, 0.0087, 0.0126 | 0.0124 | 0.0043 | 0.0063 | weak |
| 1.930 | V5 (Se p 24%, Ta d 24%, Sb p 21% and As p 17%) | C1 (Ta d 44%, Se p 15%, As p 12% and Sb p 11%) | 0.3855, 0.0060, 0.0831 | 0.1953 | 0.0030 | 0.0421 | allowed |
| 1.971 | V2 (As p 45%, Sb p 30% and Se p 14%) | C2 (Ta d 46%, Se p 18% and Sb p 13%) | 0.0786, 0.0176, 0.0073 | 0.0407 | 0.0091 | 0.0038 | weak |
| 2.050 | V3 (As p 48% and Se p 36%) | C2 (Ta d 46%, Se p 18% and Sb p 13%) | 0.0098, 0.0004, 0.0023 | 0.0053 | 0.0002 | 0.0012 | weak |
| 2.080 | V1 (Ta d 56% and Se p 31%) | C4 (Ta d 57%, Se p 14% and Sb p 11%) | 0.0034, 0.0986, 0.1284 | 0.0018 | 0.0538 | 0.0701 | allowed |
| 2.086 | V2 (As p 45%, Sb p 30% and Se p 14%) | C3 (Ta d 60% and Se p 17%) | 0.0027, 0.0230, 0.0021 | 0.0015 | 0.0126 | 0.0011 | weak |
| 2.121 | V1 (Ta d 56% and Se p 31%) | C5 (Ta d 32%, Sb p 28% and Se p 22%) | 0.0057, 0.2469, 0.0006 | 0.0032 | 0.1375 | 0.0003 | allowed |

At Γ:

| ΔE (eV) | From | To | r² along x, y, z (Å²) | f along x | f along y | f along z | Kind |
| --- | --- | --- | --- | --- | --- | --- | --- |
| 0.666 | V1 (Se p 73% and As p 23%) | C1 (Ta d 77%) | 0.4309, 0.0000, 0.0001 | 0.0753 | 0.0000 | 0.0000 | allowed |
| 0.796 | V1 (Se p 73% and As p 23%) | C2 (Ta d 61% and Se p 17%) | 0.0008, 0.0002, 0.0042 | 0.0002 | 0.0000 | 0.0009 | forbidden |
| 0.994 | V2 (Sb p 28%, As p 23%, Se p 20% and Ta d 11%) | C1 (Ta d 77%) | 0.0000, 0.2372, 0.0030 | 0.0000 | 0.0619 | 0.0008 | allowed |
| 1.094 | V1 (Se p 73% and As p 23%) | C3 (Ta d 57% and Sb p 11%) | 0.0802, 0.0000, 0.0001 | 0.0230 | 0.0000 | 0.0000 | weak |
| 1.124 | V2 (Sb p 28%, As p 23%, Se p 20% and Ta d 11%) | C2 (Ta d 61% and Se p 17%) | 0.0110, 0.0002, 0.0005 | 0.0032 | 0.0001 | 0.0002 | weak |
| 1.226 | V3 (Se p 46%, As p 16%, Ta d 15% and N p 12%) | C1 (Ta d 77%) | 0.8391, 0.0006, 0.0013 | 0.2701 | 0.0002 | 0.0004 | allowed |
| 1.242 | V4 (Ta d 30%, Se p 27% and As p 16%) | C1 (Ta d 77%) | 0.0012, 0.0049, 0.4340 | 0.0004 | 0.0016 | 0.1414 | allowed |
| 1.248 | V1 (Se p 73% and As p 23%) | C4 (Ta d 55% and Se p 24%) | 0.0000, 0.0008, 0.0006 | 0.0000 | 0.0003 | 0.0002 | forbidden |
| 1.356 | V3 (Se p 46%, As p 16%, Ta d 15% and N p 12%) | C2 (Ta d 61% and Se p 17%) | 0.0006, 0.0593, 0.3692 | 0.0002 | 0.0211 | 0.1314 | allowed |
| 1.371 | V4 (Ta d 30%, Se p 27% and As p 16%) | C2 (Ta d 61% and Se p 17%) | 1.3914, 0.0006, 0.0006 | 0.5009 | 0.0002 | 0.0002 | allowed |
| 1.410 | V1 (Se p 73% and As p 23%) | C5 (Sb p 29%, Ta d 23% and Se p 14%) | 0.2629, 0.0001, 0.0000 | 0.0973 | 0.0001 | 0.0000 | allowed |
| 1.421 | V2 (Sb p 28%, As p 23%, Se p 20% and Ta d 11%) | C3 (Ta d 57% and Sb p 11%) | 0.0000, 0.0002, 0.5691 | 0.0000 | 0.0001 | 0.2123 | allowed |

The lowest transition, at (0, 0.5, 0), goes from Se p 73% and As p 23% to Ta d 80%. It is allowed, with f = 0.052 along x.

#### The spectrum

These are rows of VASP's imaginary part, every 0.1 eV and then every 0.5, on the 8×2×2 mesh, from just under the gap, before any shift.

```
  frequency dependent IMAGINARY DIELECTRIC FUNCTION (independent particle, no local field effects) density-density
     E(ev)      X         Y         Z
    0.400000    0.000036    0.000005    0.000025
    0.500000    0.000037    0.000022    0.000029
    0.600000    0.000249    0.000110    0.000747
    0.700000    0.010278    0.003765    0.031986
    0.800000    0.075274    0.024720    0.195759
    0.900000    0.382178    0.071616    0.249520
    1.000000    1.050929    0.171399    0.275702
    1.100000    0.634037    0.311737    0.276069
    1.200000    1.139638    1.072809    1.261510
    1.300000    2.118068    1.599307    2.002646
    1.400000    4.153433    1.578406    1.839017
    1.500000    4.472366    1.737462    2.204605
    1.600000    4.254028    1.968823    2.442343
    1.700000    5.393326    2.650138    2.573109
    1.800000    4.984889    2.754149    2.924538
    1.900000    3.601124    3.376926    3.772899
    2.000000    4.307418    3.974017    3.664400
    2.100000    4.252477    4.155616    3.893052
    2.200000    5.264878    5.295368    4.922101
    2.300000    6.065791    6.648518    5.783037
    2.400000    6.922395    5.813943    6.217277
    2.500000    7.902297    5.741180    5.777913
    2.600000    8.454812    6.043564    5.391596
    2.700000    7.718270    5.302926    4.947685
    2.800000    7.033168    5.136547    5.446528
    2.900000    7.714882    6.372632    5.692166
    3.000000    7.992561    6.573824    5.910871
    3.100000    7.846237    6.639661    5.961127
    3.200000    6.891871    6.784009    6.046111
    3.300000    6.092171    6.587220    6.190352
    3.400000    6.120343    6.827299    6.512364
    3.500000    6.296213    6.848905    6.649521
    3.600000    6.815911    6.329734    6.296984
    3.700000    6.223400    5.625890    7.167941
    3.800000    6.191287    6.233087    7.947686
    3.900000    6.252000    6.916676    7.361469
    4.000000    6.585083    6.846822    6.637533
    4.100000    6.621825    6.672066    6.279297
    4.200000    7.079033    6.595836    6.315779
    4.300000    8.563434    6.452327    6.576584
    4.400000    9.799301    6.509742    6.758383
    4.500000   10.702939    6.421786    7.101433
    4.600000   10.342947    6.348491    7.183864
    4.700000    9.877067    6.266158    7.219288
    4.800000    9.006130    6.511945    6.701924
    4.900000    8.115094    7.249077    6.236029
    5.000000    7.381412    7.602899    6.622805
    5.100000    6.381658    7.102857    7.024353
    5.200000    6.000456    6.587629    6.423750
    5.300000    6.676900    6.155627    6.334366
    5.400000    6.443598    6.015368    6.806444
    5.500000    5.702224    6.180345    7.019575
    5.600000    4.970356    5.831042    6.986211
    5.700000    4.475703    5.885489    6.895142
    5.800000    4.468919    5.818125    7.235026
    5.900000    4.731448    6.214377    7.461373
    6.000000    5.134633    6.704774    6.776967
    6.100000    4.854344    6.242326    5.920374
    6.200000    4.709365    5.794927    5.559197
    6.300000    4.279052    6.047849    5.633870
    6.400000    3.752321    5.535313    5.603655
    6.500000    3.476403    4.933555    5.307228
    6.600000    3.807377    4.614196    5.296245
    6.700000    3.977663    4.460024    4.502204
    6.800000    3.869034    4.628940    4.001593
    6.900000    3.958894    4.473747    3.973252
    7.000000    3.698809    4.353170    3.889407
    7.100000    3.431612    4.263771    3.737203
    7.200000    3.021321    3.752582    3.467038
    7.300000    2.993881    3.192000    3.462123
    7.400000    3.046056    3.143057    3.663860
    7.500000    3.481084    3.174714    3.595838
    7.600000    3.888783    3.377044    3.627157
    7.700000    3.816070    3.395482    3.535847
    7.800000    3.557839    3.463649    3.442541
    7.900000    3.149471    3.550805    3.499416
    8.000000    3.186851    3.463524    3.563530
    8.100000    2.903207    3.561260    3.437521
    8.200000    2.740684    3.361406    3.550226
    8.300000    2.721694    3.069545    3.509585
    8.400000    2.615108    2.844290    3.434092
    8.500000    2.523209    2.785307    3.397531
    8.600000    2.461454    2.930130    2.964599
    8.700000    2.527957    3.067518    2.806541
    8.800000    2.417129    2.918147    2.584920
    8.900000    2.279368    2.861405    2.611828
    9.000000    2.382363    2.788692    2.662359
    9.100000    2.447836    2.652869    2.654487
    9.200000    2.495744    2.618670    2.667746
    9.300000    2.520009    2.690881    2.678939
    9.400000    2.370873    2.785831    2.648442
    9.500000    2.497792    3.017121    2.745655
    9.600000    2.827338    3.341254    2.993056
    9.700000    2.942695    3.627058    3.330355
    9.800000    3.118826    3.840023    3.395286
    9.900000    3.156717    4.237412    3.475803
   10.000000    3.045682    4.645261    3.424677
   10.100000    3.103984    4.643037    3.333406
   10.200000    3.061891    4.340686    3.359458
   10.300000    2.869073    4.111816    3.188933
   10.400000    2.673187    3.875178    3.125833
   10.500000    2.311164    3.463854    2.969691
   10.600000    2.062128    3.128353    2.753025
   11.000000    1.731740    1.966080    2.207357
   11.500000    1.487901    1.404888    1.528624
   12.000000    1.621758    1.584710    1.592156
   12.500000    1.997371    1.428165    1.897793
   13.000000    1.541472    1.244811    1.365113
   13.500000    1.053710    0.901153    0.851285
   14.000000    0.956016    0.862730    0.838317
   14.500000    0.894340    0.812501    0.764353
   15.000000    0.890597    0.692206    0.674596
   15.500000    0.682876    0.633370    0.605297
   16.000000    0.678614    0.606157    0.628939
   16.500000    0.625297    0.564083    0.543520
   17.000000    0.613722    0.551803    0.511522
   17.500000    0.569570    0.527489    0.504960
   18.000000    0.526360    0.519330    0.490629
   18.500000    0.489492    0.473254    0.471664
   19.000000    0.459739    0.443950    0.428493
   19.500000    0.433421    0.418158    0.385875
   20.000000    0.396615    0.381684    0.371273
   20.500000    0.375402    0.355512    0.357132
   21.000000    0.350925    0.338363    0.346610
   21.500000    0.338870    0.319079    0.324982
   22.000000    0.321997    0.320280    0.308099
```

Every transition under 30 eV was moved up by the 0.468 eV that brings the gap to HSE06's, with its dipole kept, and ε₁ was found again. That takes the mean static permittivity from 8.31 to 7.44, with principal values from 7.00 to 7.91.

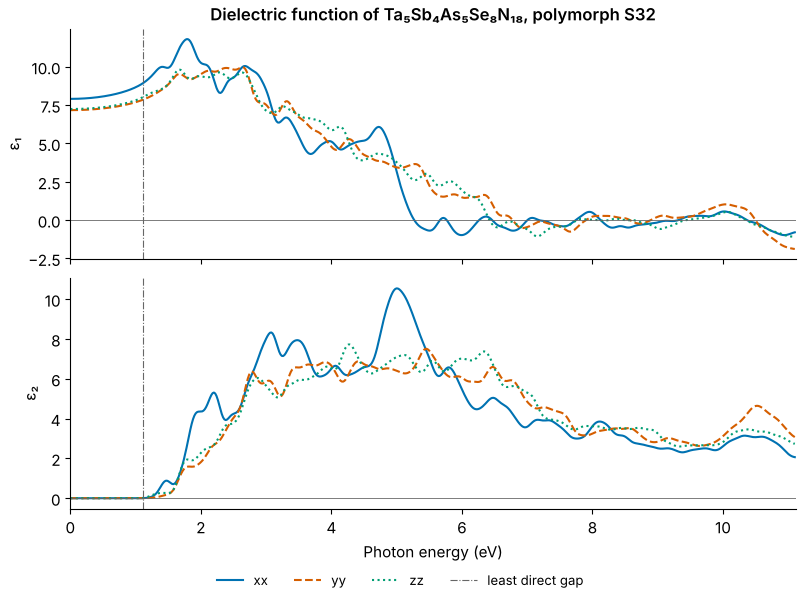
The real (top) and imaginary (bottom) diagonal parts of the dielectric tensor from independent transitions in r²SCAN+rVV10, moved up by 0.47 eV to HSE06's gap, smoothed by 0.05 eV.

The table gives the tensor that results, in the axes above, each value as a mean over 0.02 eV. The complex index is n + ik = √ε, the absorption coefficient is α = 4πk/λ, and the reflectance face on is |(√ε − 1)/(√ε + 1)|². In the table n, k and α are those of the mean of the tensor's diagonal, and R is the mean over its three principal polarisations.

| Energy (eV) | ε₁ xx | ε₁ yy | ε₁ zz | ε₁ xy | ε₁ xz | ε₁ yz | ε₂ xx | ε₂ yy | ε₂ zz | ε₂ xy | ε₂ xz | ε₂ yz | n | k | α (1/µm) | R (%) |
| --- | --- | --- | --- | --- | --- | --- | --- | --- | --- | --- | --- | --- | --- | --- | --- | --- |
| 0.0 | 7.91 | 7.17 | 7.25 | 0.00 | 0.02 | 0.20 | 0.00 | 0.00 | 0.00 | 0.00 | 0.00 | 0.00 | 2.728 | 0.000 | 0.00 | 21.5 |
| 0.2 | 7.93 | 7.19 | 7.26 | 0.00 | 0.02 | 0.21 | 0.00 | 0.00 | 0.00 | 0.00 | 0.00 | 0.00 | 2.732 | 0.000 | 0.00 | 21.5 |
| 0.3 | 7.96 | 7.21 | 7.29 | 0.00 | 0.02 | 0.21 | 0.00 | 0.00 | 0.00 | 0.00 | 0.00 | 0.00 | 2.736 | 0.000 | 0.00 | 21.6 |
| 0.4 | 8.01 | 7.24 | 7.32 | 0.00 | 0.02 | 0.21 | 0.00 | 0.00 | 0.00 | 0.00 | 0.00 | 0.00 | 2.743 | 0.000 | 0.00 | 21.7 |
| 0.5 | 8.07 | 7.29 | 7.37 | 0.00 | 0.02 | 0.22 | 0.00 | 0.00 | 0.00 | 0.00 | 0.00 | 0.00 | 2.752 | 0.000 | 0.00 | 21.8 |
| 0.6 | 8.14 | 7.34 | 7.42 | 0.00 | 0.02 | 0.22 | 0.00 | 0.00 | 0.00 | 0.00 | 0.00 | 0.00 | 2.763 | 0.000 | 0.00 | 21.9 |
| 0.7 | 8.23 | 7.40 | 7.49 | 0.00 | 0.02 | 0.23 | 0.00 | 0.00 | 0.00 | 0.00 | 0.00 | 0.00 | 2.776 | 0.000 | 0.00 | 22.1 |
| 0.8 | 8.34 | 7.48 | 7.58 | 0.00 | 0.02 | 0.24 | 0.00 | 0.00 | 0.00 | 0.00 | 0.00 | 0.00 | 2.793 | 0.000 | 0.00 | 22.3 |
| 0.9 | 8.48 | 7.57 | 7.68 | 0.00 | 0.02 | 0.25 | 0.00 | 0.00 | 0.00 | 0.00 | 0.00 | 0.00 | 2.813 | 0.000 | 0.00 | 22.6 |
| 1.0 | 8.66 | 7.69 | 7.81 | 0.00 | 0.02 | 0.27 | 0.00 | 0.00 | 0.00 | 0.00 | 0.00 | 0.00 | 2.838 | 0.000 | 0.00 | 22.9 |
| 1.1 | 8.89 | 7.83 | 7.99 | 0.00 | 0.02 | 0.29 | 0.00 | 0.00 | 0.00 | 0.00 | 0.00 | 0.00 | 2.869 | 0.000 | 0.00 | 23.3 |
| 1.2 | 9.20 | 8.01 | 8.23 | 0.00 | 0.01 | 0.31 | 0.02 | 0.01 | 0.07 | 0.00 | 0.00 | -0.01 | 2.912 | 0.006 | 0.07 | 23.9 |
| 1.3 | 9.65 | 8.23 | 8.39 | 0.00 | 0.02 | 0.37 | 0.14 | 0.04 | 0.24 | 0.00 | -0.01 | -0.02 | 2.959 | 0.023 | 0.30 | 24.4 |
| 1.4 | 10.11 | 8.50 | 8.54 | -0.01 | 0.02 | 0.45 | 0.69 | 0.11 | 0.27 | 0.00 | 0.00 | 0.05 | 3.010 | 0.059 | 0.84 | 25.1 |
| 1.5 | 9.78 | 8.81 | 8.82 | -0.02 | 0.01 | 0.45 | 0.96 | 0.18 | 0.25 | -0.01 | 0.00 | 0.11 | 3.023 | 0.077 | 1.16 | 25.3 |
| 1.6 | 10.53 | 9.40 | 9.60 | -0.01 | -0.01 | 0.59 | 0.56 | 0.45 | 0.40 | -0.05 | -0.03 | 0.22 | 3.138 | 0.075 | 1.21 | 26.7 |
| 1.7 | 11.48 | 9.60 | 9.93 | 0.10 | 0.08 | 0.30 | 1.44 | 1.33 | 1.63 | -0.02 | -0.07 | 0.55 | 3.223 | 0.228 | 3.92 | 27.9 |
| 1.8 | 12.01 | 9.15 | 9.16 | 0.01 | 0.11 | 0.04 | 2.78 | 1.64 | 2.02 | 0.18 | 0.06 | 0.14 | 3.197 | 0.336 | 6.13 | 27.7 |
| 1.9 | 11.06 | 9.25 | 9.29 | -0.21 | -0.03 | 0.47 | 4.37 | 1.55 | 1.84 | 0.00 | 0.11 | 0.00 | 3.168 | 0.408 | 7.86 | 27.7 |
| 2.0 | 10.12 | 9.51 | 9.42 | -0.01 | -0.07 | 0.47 | 4.30 | 1.80 | 2.33 | -0.16 | -0.04 | 0.52 | 3.144 | 0.447 | 9.06 | 27.7 |
| 2.1 | 10.24 | 9.81 | 9.27 | 0.08 | 0.05 | -0.23 | 4.61 | 2.24 | 2.52 | -0.01 | -0.06 | 0.28 | 3.165 | 0.493 | 10.50 | 28.1 |
| 2.2 | 9.20 | 9.62 | 9.43 | -0.04 | 0.03 | 0.35 | 5.63 | 2.73 | 2.62 | 0.05 | 0.03 | -0.74 | 3.124 | 0.586 | 13.07 | 28.3 |
| 2.3 | 7.94 | 9.84 | 9.77 | -0.07 | -0.02 | 1.53 | 4.35 | 2.88 | 3.25 | -0.10 | -0.04 | -0.13 | 3.082 | 0.567 | 13.21 | 27.5 |
| 2.4 | 9.14 | 9.95 | 9.24 | 0.08 | 0.06 | 1.47 | 3.82 | 3.53 | 3.76 | -0.10 | -0.06 | 0.97 | 3.130 | 0.592 | 14.39 | 27.9 |
| 2.5 | 9.19 | 9.79 | 9.27 | 0.07 | 0.11 | 0.75 | 4.30 | 4.09 | 3.72 | 0.03 | -0.03 | 1.48 | 3.136 | 0.644 | 16.32 | 28.4 |
| 2.6 | 9.87 | 9.92 | 9.66 | 0.02 | 0.10 | 0.33 | 4.40 | 4.38 | 4.15 | 0.03 | 0.07 | 1.27 | 3.204 | 0.672 | 17.71 | 29.3 |
| 2.7 | 10.12 | 9.98 | 9.53 | -0.03 | 0.04 | 0.22 | 5.64 | 5.87 | 5.32 | -0.01 | 0.02 | 1.43 | 3.259 | 0.861 | 23.56 | 31.0 |
| 2.8 | 9.70 | 8.12 | 8.65 | 0.07 | 0.12 | -0.18 | 6.29 | 6.56 | 5.95 | -0.01 | 0.09 | 1.40 | 3.135 | 1.000 | 28.37 | 30.8 |
| 2.9 | 9.44 | 7.62 | 7.66 | -0.05 | -0.03 | -0.40 | 7.30 | 5.66 | 6.10 | 0.11 | 0.18 | 1.46 | 3.054 | 1.040 | 30.56 | 30.3 |
| 3.0 | 8.56 | 7.62 | 7.10 | -0.14 | -0.16 | -0.98 | 7.99 | 5.88 | 5.63 | -0.08 | 0.03 | 1.13 | 2.990 | 1.087 | 33.04 | 30.2 |
| 3.1 | 7.02 | 6.86 | 6.89 | 0.04 | -0.05 | -0.91 | 8.59 | 5.91 | 5.26 | -0.11 | -0.16 | 0.62 | 2.871 | 1.147 | 36.05 | 29.7 |
| 3.2 | 6.15 | 6.95 | 7.34 | -0.02 | 0.15 | -0.76 | 7.13 | 4.94 | 4.94 | -0.06 | -0.06 | 0.38 | 2.799 | 1.013 | 32.85 | 27.8 |
| 3.3 | 6.88 | 7.97 | 7.42 | 0.13 | 0.07 | -0.42 | 7.22 | 5.52 | 5.64 | -0.16 | 0.06 | 0.39 | 2.920 | 1.049 | 35.10 | 29.2 |
| 3.4 | 6.30 | 7.33 | 7.09 | 0.18 | 0.06 | -0.69 | 7.89 | 6.65 | 5.70 | 0.13 | 0.04 | 0.77 | 2.877 | 1.173 | 40.41 | 30.1 |
| 3.5 | 5.49 | 6.67 | 6.87 | -0.11 | 0.03 | -1.12 | 8.00 | 6.51 | 6.03 | 0.13 | 0.13 | 0.19 | 2.800 | 1.222 | 43.35 | 30.0 |
| 3.6 | 4.53 | 6.43 | 6.65 | -0.12 | -0.12 | -0.54 | 7.58 | 6.72 | 5.87 | -0.09 | 0.05 | -0.30 | 2.719 | 1.236 | 45.10 | 29.4 |
| 3.7 | 4.20 | 5.90 | 6.61 | 0.05 | -0.02 | -0.03 | 6.58 | 6.70 | 6.10 | -0.16 | -0.10 | 0.07 | 2.656 | 1.216 | 45.61 | 28.6 |
| 3.8 | 4.78 | 5.80 | 6.53 | 0.15 | 0.07 | -0.18 | 6.04 | 6.67 | 6.27 | 0.01 | -0.02 | 0.60 | 2.666 | 1.186 | 45.68 | 28.2 |
| 3.9 | 5.05 | 5.34 | 6.25 | 0.00 | 0.04 | -0.67 | 6.17 | 6.89 | 6.64 | 0.05 | 0.03 | 0.59 | 2.659 | 1.234 | 48.79 | 28.8 |
| 4.0 | 5.25 | 4.76 | 5.75 | 0.00 | 0.00 | -0.75 | 6.52 | 6.73 | 6.55 | -0.01 | -0.02 | 0.20 | 2.616 | 1.261 | 51.13 | 28.8 |
| 4.1 | 4.59 | 4.48 | 6.14 | 0.00 | 0.12 | -0.61 | 6.71 | 6.04 | 6.45 | -0.04 | -0.02 | 0.19 | 2.572 | 1.244 | 51.70 | 28.2 |
| 4.2 | 4.67 | 5.15 | 5.96 | 0.07 | 0.04 | -0.65 | 6.12 | 5.76 | 7.57 | -0.04 | 0.12 | 0.10 | 2.609 | 1.243 | 52.91 | 28.3 |
| 4.3 | 4.95 | 5.35 | 4.65 | 0.04 | -0.02 | -0.47 | 6.23 | 6.50 | 7.80 | 0.06 | 0.00 | 0.08 | 2.594 | 1.319 | 57.50 | 29.2 |
| 4.4 | 5.13 | 4.72 | 3.91 | -0.07 | 0.09 | -0.50 | 6.37 | 6.98 | 7.10 | -0.02 | 0.03 | 0.32 | 2.531 | 1.347 | 60.09 | 29.3 |
| 4.5 | 5.15 | 4.20 | 3.90 | 0.05 | 0.02 | -0.79 | 6.63 | 6.69 | 6.51 | -0.12 | 0.09 | 0.34 | 2.487 | 1.329 | 60.60 | 28.8 |
| 4.6 | 5.44 | 4.08 | 4.13 | 0.12 | 0.03 | -1.05 | 6.59 | 6.67 | 6.20 | 0.00 | 0.10 | 0.26 | 2.497 | 1.299 | 60.57 | 28.5 |
| 4.7 | 6.19 | 3.83 | 4.39 | 0.03 | -0.07 | -1.35 | 7.45 | 6.49 | 6.41 | 0.02 | 0.11 | -0.35 | 2.561 | 1.324 | 63.09 | 29.3 |
| 4.8 | 5.87 | 3.84 | 4.28 | 0.07 | -0.10 | -0.82 | 9.04 | 6.50 | 6.64 | -0.01 | 0.05 | -0.77 | 2.589 | 1.427 | 69.44 | 30.4 |
| 4.9 | 4.79 | 3.58 | 4.14 | 0.02 | -0.08 | -0.60 | 10.09 | 6.53 | 6.91 | 0.07 | 0.00 | -0.78 | 2.555 | 1.535 | 76.25 | 31.5 |
| 5.0 | 3.09 | 3.43 | 3.78 | -0.04 | -0.10 | -0.19 | 10.68 | 6.41 | 7.10 | -0.02 | -0.04 | -0.89 | 2.470 | 1.633 | 82.73 | 32.3 |
| 5.1 | 1.68 | 3.40 | 3.39 | 0.02 | 0.01 | 0.13 | 10.31 | 6.25 | 7.22 | -0.07 | -0.13 | -0.58 | 2.370 | 1.672 | 86.43 | 32.7 |
| 5.2 | 0.50 | 3.59 | 2.77 | 0.10 | 0.11 | 0.16 | 9.64 | 6.32 | 7.10 | -0.07 | -0.02 | -0.28 | 2.270 | 1.693 | 89.23 | 33.1 |
| 5.3 | -0.24 | 3.72 | 2.54 | 0.12 | 0.03 | 0.08 | 8.75 | 6.69 | 6.50 | 0.03 | 0.09 | -0.11 | 2.190 | 1.670 | 89.71 | 32.9 |
| 5.4 | -0.54 | 3.29 | 2.96 | 0.07 | -0.09 | -0.05 | 7.82 | 7.50 | 6.24 | 0.02 | 0.04 | 0.07 | 2.161 | 1.663 | 91.02 | 33.1 |
| 5.5 | -0.74 | 2.17 | 3.06 | 0.12 | -0.02 | -0.23 | 7.09 | 7.47 | 6.88 | 0.05 | -0.09 | 0.00 | 2.097 | 1.704 | 95.00 | 33.8 |
| 5.6 | -0.46 | 1.68 | 2.24 | 0.07 | 0.06 | -0.30 | 6.11 | 6.92 | 6.86 | 0.12 | 0.00 | -0.04 | 1.985 | 1.670 | 94.78 | 32.9 |
| 5.7 | 0.31 | 1.49 | 2.26 | -0.01 | 0.01 | -0.26 | 6.21 | 6.42 | 6.33 | 0.13 | 0.02 | -0.21 | 1.977 | 1.598 | 92.34 | 31.1 |
| 5.8 | -0.18 | 1.60 | 2.61 | -0.09 | 0.03 | -0.06 | 6.71 | 6.07 | 6.46 | 0.02 | 0.02 | -0.11 | 1.987 | 1.614 | 94.90 | 31.6 |
| 5.9 | -0.85 | 1.74 | 2.39 | 0.00 | -0.02 | -0.18 | 6.21 | 6.11 | 6.93 | -0.06 | 0.07 | 0.10 | 1.950 | 1.646 | 98.42 | 32.6 |
| 6.0 | -1.03 | 1.43 | 1.94 | 0.10 | -0.07 | -0.37 | 5.46 | 6.09 | 7.04 | 0.00 | 0.01 | 0.06 | 1.874 | 1.653 | 100.54 | 32.9 |
| 6.1 | -0.81 | 1.50 | 1.59 | 0.04 | -0.05 | -0.45 | 4.80 | 5.82 | 6.95 | 0.10 | -0.01 | 0.05 | 1.826 | 1.603 | 99.13 | 31.9 |
| 6.2 | -0.28 | 1.47 | 1.53 | -0.03 | -0.07 | -0.77 | 4.42 | 5.88 | 6.91 | 0.07 | -0.07 | -0.08 | 1.832 | 1.565 | 98.34 | 30.8 |
| 6.3 | 0.17 | 1.63 | 1.17 | -0.07 | 0.04 | -0.75 | 4.54 | 5.81 | 7.41 | 0.01 | -0.10 | -0.63 | 1.870 | 1.582 | 101.04 | 30.6 |
| 6.4 | 0.29 | 1.62 | 0.12 | -0.01 | 0.07 | -0.28 | 4.91 | 6.44 | 7.31 | -0.06 | -0.01 | -0.87 | 1.862 | 1.670 | 108.34 | 32.1 |
| 6.5 | -0.20 | 0.70 | -0.50 | 0.08 | 0.02 | 0.10 | 5.12 | 6.69 | 6.53 | -0.03 | 0.00 | -0.74 | 1.749 | 1.748 | 115.14 | 34.0 |
| 6.6 | -0.42 | 0.20 | -0.41 | 0.07 | 0.04 | 0.34 | 4.73 | 5.99 | 5.70 | 0.07 | 0.00 | -0.42 | 1.623 | 1.686 | 112.80 | 33.3 |
| 6.7 | -0.59 | 0.38 | -0.06 | -0.02 | 0.00 | 0.19 | 4.60 | 5.87 | 5.56 | 0.09 | 0.03 | -0.13 | 1.622 | 1.648 | 111.94 | 32.6 |
| 6.8 | -0.72 | -0.14 | -0.13 | -0.04 | -0.04 | 0.14 | 4.11 | 5.96 | 5.67 | 0.01 | 0.00 | -0.12 | 1.570 | 1.672 | 115.21 | 33.4 |
| 6.9 | -0.51 | -0.57 | -0.49 | 0.00 | -0.04 | 0.12 | 3.64 | 5.34 | 5.51 | 0.00 | -0.04 | 0.05 | 1.473 | 1.640 | 114.72 | 33.1 |
| 7.0 | 0.04 | -0.45 | -0.53 | 0.00 | -0.01 | -0.01 | 3.52 | 4.82 | 5.29 | 0.00 | -0.12 | 0.22 | 1.456 | 1.560 | 110.70 | 30.9 |
| 7.1 | 0.19 | -0.28 | -1.03 | -0.01 | 0.10 | -0.41 | 3.93 | 4.51 | 5.11 | 0.03 | -0.09 | 0.27 | 1.442 | 1.566 | 112.69 | 31.2 |
| 7.2 | -0.07 | -0.02 | -1.05 | -0.05 | 0.13 | -0.70 | 3.92 | 4.54 | 4.27 | -0.02 | 0.00 | -0.10 | 1.393 | 1.523 | 111.17 | 31.2 |
| 7.3 | -0.04 | -0.21 | -0.62 | 0.02 | 0.04 | -0.53 | 3.92 | 4.57 | 3.97 | -0.05 | 0.07 | -0.56 | 1.392 | 1.492 | 110.40 | 30.5 |
| 7.4 | -0.31 | -0.28 | -0.45 | 0.05 | 0.00 | -0.18 | 3.87 | 4.42 | 3.95 | 0.00 | -0.02 | -0.60 | 1.369 | 1.490 | 111.79 | 30.2 |
| 7.5 | -0.37 | -0.38 | -0.41 | -0.01 | 0.08 | -0.04 | 3.61 | 4.33 | 3.87 | 0.03 | -0.02 | -0.59 | 1.335 | 1.474 | 112.01 | 30.0 |
| 7.6 | -0.44 | -0.68 | -0.44 | -0.01 | 0.08 | 0.25 | 3.31 | 4.19 | 3.67 | -0.02 | 0.05 | -0.51 | 1.273 | 1.462 | 112.65 | 30.1 |
| 7.7 | -0.13 | -0.78 | -0.18 | 0.02 | 0.02 | 0.29 | 2.99 | 3.49 | 3.41 | -0.03 | 0.07 | -0.13 | 1.216 | 1.356 | 105.86 | 27.9 |
| 7.8 | 0.17 | -0.30 | 0.11 | 0.02 | -0.03 | 0.06 | 2.99 | 3.16 | 3.53 | -0.02 | 0.03 | 0.00 | 1.270 | 1.271 | 100.50 | 25.0 |
| 7.9 | 0.51 | 0.00 | 0.03 | 0.03 | -0.02 | -0.06 | 3.14 | 3.15 | 3.66 | -0.02 | -0.02 | -0.07 | 1.323 | 1.252 | 100.28 | 24.1 |
| 8.0 | 0.55 | 0.27 | 0.05 | 0.05 | 0.02 | -0.08 | 3.66 | 3.24 | 3.61 | -0.04 | -0.02 | -0.07 | 1.379 | 1.270 | 102.95 | 24.2 |
| 8.1 | 0.10 | 0.27 | -0.03 | 0.08 | 0.01 | -0.20 | 3.90 | 3.39 | 3.62 | -0.01 | -0.03 | -0.07 | 1.369 | 1.327 | 108.97 | 25.8 |
| 8.2 | -0.30 | 0.29 | -0.04 | 0.08 | 0.05 | -0.26 | 3.77 | 3.43 | 3.50 | 0.01 | -0.04 | -0.24 | 1.332 | 1.339 | 111.31 | 26.5 |
| 8.3 | -0.56 | 0.27 | 0.06 | 0.08 | 0.06 | -0.15 | 3.39 | 3.49 | 3.41 | 0.06 | -0.02 | -0.36 | 1.295 | 1.324 | 111.40 | 26.5 |
| 8.4 | -0.36 | 0.14 | 0.10 | 0.03 | 0.05 | 0.00 | 3.13 | 3.51 | 3.54 | 0.10 | 0.02 | -0.28 | 1.296 | 1.310 | 111.52 | 26.0 |
| 8.5 | -0.47 | 0.16 | -0.03 | -0.06 | 0.05 | -0.17 | 3.15 | 3.48 | 3.52 | 0.04 | -0.01 | -0.20 | 1.279 | 1.323 | 113.95 | 26.6 |
| 8.6 | -0.47 | -0.07 | 0.03 | 0.02 | 0.04 | -0.19 | 2.80 | 3.55 | 3.46 | -0.04 | 0.02 | -0.46 | 1.246 | 1.312 | 114.34 | 26.7 |
| 8.7 | -0.29 | -0.25 | -0.08 | 0.06 | 0.02 | 0.10 | 2.75 | 3.27 | 3.58 | 0.03 | -0.02 | -0.53 | 1.225 | 1.306 | 115.20 | 26.4 |
| 8.8 | -0.28 | -0.19 | -0.22 | 0.02 | 0.06 | 0.22 | 2.67 | 2.98 | 3.47 | 0.04 | -0.01 | -0.32 | 1.186 | 1.280 | 114.19 | 26.0 |
| 8.9 | -0.21 | 0.01 | -0.29 | 0.01 | 0.06 | 0.20 | 2.61 | 2.81 | 3.46 | 0.03 | 0.00 | -0.23 | 1.184 | 1.251 | 112.81 | 25.1 |
| 9.0 | -0.16 | 0.24 | -0.60 | 0.01 | 0.04 | 0.11 | 2.49 | 2.82 | 3.29 | 0.02 | 0.03 | -0.12 | 1.161 | 1.235 | 112.67 | 25.0 |
| 9.1 | -0.02 | 0.33 | -0.52 | 0.02 | 0.03 | 0.03 | 2.50 | 2.99 | 2.85 | 0.02 | -0.03 | -0.22 | 1.164 | 1.194 | 110.12 | 23.9 |
| 9.2 | -0.07 | 0.16 | -0.38 | 0.01 | 0.08 | 0.12 | 2.51 | 3.04 | 2.76 | 0.01 | -0.03 | -0.26 | 1.157 | 1.198 | 111.70 | 24.0 |
| 9.3 | -0.05 | 0.15 | -0.20 | 0.01 | 0.11 | 0.20 | 2.36 | 2.89 | 2.56 | 0.00 | 0.00 | -0.22 | 1.134 | 1.148 | 108.20 | 22.7 |
| 9.4 | 0.17 | 0.19 | -0.02 | 0.04 | 0.09 | 0.27 | 2.28 | 2.83 | 2.64 | -0.03 | 0.02 | -0.09 | 1.162 | 1.112 | 105.92 | 21.4 |
| 9.5 | 0.27 | 0.22 | 0.04 | 0.10 | 0.10 | 0.18 | 2.42 | 2.75 | 2.66 | 0.02 | 0.02 | 0.08 | 1.181 | 1.104 | 106.29 | 21.0 |
| 9.6 | 0.28 | 0.35 | 0.10 | 0.04 | 0.09 | 0.03 | 2.45 | 2.62 | 2.65 | 0.07 | 0.03 | 0.09 | 1.189 | 1.083 | 105.41 | 20.3 |
| 9.7 | 0.29 | 0.57 | 0.16 | 0.03 | 0.10 | -0.04 | 2.52 | 2.63 | 2.67 | 0.01 | 0.02 | 0.11 | 1.219 | 1.071 | 105.25 | 19.7 |
| 9.8 | 0.22 | 0.71 | 0.20 | 0.08 | 0.12 | -0.18 | 2.48 | 2.71 | 2.66 | 0.05 | 0.03 | 0.09 | 1.230 | 1.064 | 105.66 | 19.6 |
| 9.9 | 0.40 | 0.90 | 0.35 | 0.02 | 0.13 | -0.27 | 2.37 | 2.85 | 2.67 | 0.10 | 0.04 | 0.00 | 1.273 | 1.034 | 103.79 | 18.6 |
| 10.0 | 0.60 | 1.03 | 0.50 | -0.07 | 0.17 | -0.36 | 2.60 | 3.10 | 2.80 | 0.05 | 0.06 | -0.09 | 1.348 | 1.051 | 106.57 | 18.9 |
| 10.1 | 0.51 | 1.03 | 0.57 | -0.05 | 0.18 | -0.43 | 2.88 | 3.45 | 3.12 | -0.09 | 0.14 | -0.24 | 1.402 | 1.124 | 115.09 | 20.7 |
| 10.2 | 0.38 | 0.89 | 0.32 | 0.11 | 0.14 | -0.40 | 2.99 | 3.68 | 3.37 | -0.12 | 0.19 | -0.46 | 1.400 | 1.196 | 123.67 | 22.5 |
| 10.3 | 0.18 | 0.82 | 0.12 | 0.21 | 0.09 | -0.28 | 3.17 | 3.95 | 3.40 | -0.04 | 0.21 | -0.60 | 1.396 | 1.255 | 131.04 | 24.1 |
| 10.4 | -0.09 | 0.60 | -0.10 | 0.28 | 0.06 | -0.13 | 3.11 | 4.38 | 3.50 | 0.06 | 0.20 | -0.76 | 1.379 | 1.328 | 140.03 | 26.1 |
| 10.5 | -0.17 | -0.01 | -0.33 | 0.26 | 0.05 | 0.18 | 3.05 | 4.69 | 3.36 | 0.27 | 0.22 | -0.76 | 1.329 | 1.392 | 148.15 | 27.8 |
| 10.6 | -0.35 | -0.66 | -0.39 | 0.07 | 0.04 | 0.31 | 3.12 | 4.56 | 3.35 | 0.37 | 0.24 | -0.56 | 1.273 | 1.445 | 155.24 | 29.5 |
| 10.7 | -0.63 | -1.03 | -0.64 | -0.09 | -0.01 | 0.27 | 3.00 | 4.25 | 3.32 | 0.32 | 0.32 | -0.47 | 1.191 | 1.478 | 160.33 | 31.5 |
| 10.8 | -0.80 | -1.30 | -0.75 | -0.18 | -0.16 | 0.26 | 2.82 | 4.07 | 3.16 | 0.22 | 0.31 | -0.49 | 1.125 | 1.489 | 163.04 | 32.7 |
| 10.9 | -0.98 | -1.66 | -0.91 | -0.16 | -0.22 | 0.35 | 2.57 | 3.74 | 3.09 | 0.10 | 0.18 | -0.53 | 1.042 | 1.506 | 166.33 | 34.7 |
| 11.0 | -0.96 | -1.80 | -1.05 | -0.12 | -0.19 | 0.51 | 2.20 | 3.35 | 2.89 | 0.10 | 0.10 | -0.47 | 0.952 | 1.476 | 164.50 | 35.7 |
| 11.1 | -0.76 | -1.90 | -1.09 | -0.16 | -0.17 | 0.57 | 2.04 | 3.00 | 2.70 | 0.06 | 0.08 | -0.31 | 0.900 | 1.435 | 161.43 | 35.5 |
| 11.5 | -0.63 | -1.60 | -1.30 | -0.05 | -0.15 | 0.47 | 1.71 | 1.91 | 2.10 | 0.06 | 0.02 | 0.02 | 0.729 | 1.308 | 152.46 | 37.4 |
| 12.0 | -0.19 | -0.86 | -0.65 | -0.09 | -0.10 | 0.27 | 1.51 | 1.41 | 1.52 | 0.01 | 0.01 | 0.14 | 0.712 | 1.036 | 126.05 | 29.6 |
| 12.5 | 0.25 | -0.32 | -0.08 | -0.01 | -0.07 | 0.29 | 1.67 | 1.65 | 1.65 | -0.08 | -0.05 | 0.24 | 0.897 | 0.923 | 116.91 | 20.5 |
| 13.0 | -0.36 | -0.70 | -0.74 | 0.04 | 0.10 | 0.14 | 1.99 | 1.40 | 1.86 | -0.04 | 0.07 | 0.14 | 0.790 | 1.106 | 145.68 | 29.4 |
| 13.5 | -0.78 | -0.74 | -0.94 | -0.08 | -0.07 | -0.04 | 1.49 | 1.22 | 1.33 | 0.00 | -0.08 | 0.16 | 0.614 | 1.095 | 149.86 | 35.7 |
| 14.0 | -0.46 | -0.57 | -0.64 | -0.01 | -0.02 | 0.03 | 1.04 | 0.88 | 0.84 | -0.03 | -0.02 | 0.00 | 0.510 | 0.904 | 128.27 | 34.5 |
| 14.5 | -0.19 | -0.31 | -0.36 | -0.02 | -0.01 | 0.06 | 0.98 | 0.87 | 0.85 | -0.01 | -0.01 | 0.08 | 0.572 | 0.784 | 115.22 | 26.3 |
| 15.0 | -0.18 | -0.23 | -0.28 | 0.01 | -0.01 | 0.02 | 0.90 | 0.81 | 0.76 | -0.01 | -0.01 | 0.05 | 0.559 | 0.736 | 111.86 | 25.0 |
| 15.5 | -0.20 | -0.16 | -0.19 | 0.01 | -0.01 | 0.00 | 0.88 | 0.69 | 0.68 | -0.01 | 0.00 | 0.03 | 0.543 | 0.690 | 108.43 | 24.1 |
| 16.0 | -0.07 | -0.04 | -0.07 | -0.01 | -0.02 | 0.01 | 0.68 | 0.64 | 0.60 | -0.01 | 0.00 | 0.05 | 0.538 | 0.593 | 96.10 | 20.9 |
| 16.5 | 0.00 | 0.00 | -0.02 | 0.00 | -0.01 | 0.00 | 0.68 | 0.60 | 0.62 | -0.01 | -0.01 | 0.04 | 0.559 | 0.566 | 94.72 | 18.8 |
| 17.0 | 0.07 | 0.09 | 0.05 | 0.01 | 0.01 | -0.01 | 0.62 | 0.56 | 0.54 | -0.01 | -0.01 | 0.01 | 0.572 | 0.505 | 87.05 | 16.1 |
| 17.5 | 0.08 | 0.13 | 0.14 | 0.02 | 0.00 | 0.01 | 0.60 | 0.55 | 0.52 | 0.01 | 0.00 | 0.01 | 0.585 | 0.476 | 84.45 | 14.5 |
| 18.0 | 0.15 | 0.16 | 0.16 | 0.02 | -0.01 | 0.00 | 0.58 | 0.53 | 0.50 | 0.02 | -0.01 | 0.01 | 0.598 | 0.448 | 81.70 | 13.2 |
| 18.5 | 0.16 | 0.18 | 0.18 | -0.01 | -0.01 | 0.02 | 0.52 | 0.51 | 0.49 | 0.02 | 0.00 | 0.00 | 0.595 | 0.427 | 80.02 | 12.7 |
| 19.0 | 0.18 | 0.20 | 0.21 | -0.01 | 0.00 | 0.00 | 0.49 | 0.47 | 0.47 | 0.00 | 0.00 | 0.04 | 0.597 | 0.399 | 76.79 | 11.9 |
| 19.5 | 0.23 | 0.25 | 0.22 | 0.00 | -0.01 | -0.02 | 0.46 | 0.44 | 0.42 | 0.00 | -0.01 | 0.02 | 0.604 | 0.365 | 72.20 | 10.7 |
| 20.0 | 0.24 | 0.27 | 0.27 | -0.01 | 0.00 | -0.01 | 0.43 | 0.42 | 0.38 | 0.00 | 0.00 | 0.01 | 0.610 | 0.336 | 68.03 | 9.8 |
| 20.5 | 0.27 | 0.29 | 0.30 | -0.01 | -0.01 | 0.00 | 0.39 | 0.38 | 0.37 | -0.01 | 0.00 | 0.01 | 0.618 | 0.309 | 64.19 | 8.9 |
| 21.0 | 0.28 | 0.32 | 0.32 | -0.01 | -0.01 | -0.01 | 0.37 | 0.35 | 0.35 | -0.01 | 0.00 | 0.00 | 0.624 | 0.287 | 61.12 | 8.2 |
| 21.5 | 0.32 | 0.34 | 0.34 | 0.00 | -0.01 | -0.01 | 0.35 | 0.34 | 0.34 | 0.00 | -0.01 | -0.01 | 0.638 | 0.268 | 58.31 | 7.4 |
| 22.0 | 0.34 | 0.39 | 0.37 | 0.00 | -0.01 | 0.01 | 0.34 | 0.32 | 0.32 | 0.00 | 0.00 | 0.00 | 0.656 | 0.249 | 55.56 | 6.4 |
| 22.5 | 0.37 | 0.41 | 0.39 | 0.00 | 0.00 | 0.00 | 0.32 | 0.32 | 0.31 | 0.00 | 0.00 | 0.00 | 0.666 | 0.238 | 54.22 | 5.9 |

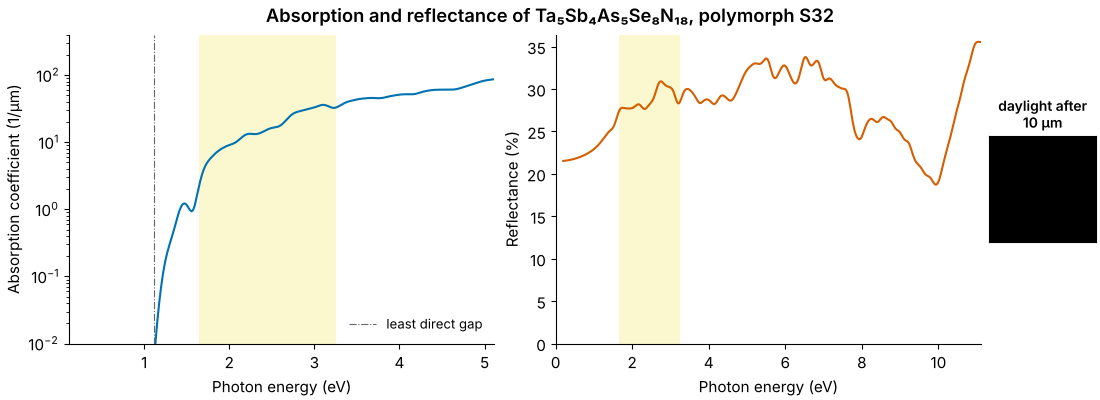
The absorption coefficient of the mean permittivity (left), and the reflectance face on as a mean over polarisations, smoothed by 0.05 eV (middle), moved up by 0.47 eV to HSE06's gap. Yellow marks the visible range. The square is the colour of daylight after 10 µm of the crystal, with no loss to reflection.

Daylight that has passed 10 µm of the crystal has the CIELAB coordinates L* 0, a* 0, b* 0, which is black. With no shift it has L* 0, a* 0, b* 0, which is black. Daylight and the eye are the CIE's standards, D65 and the observer of 1931.

These are the most prominent peaks of the mean ε₂ between bands below 11 eV, after smoothing by 0.1 eV. The shares are those of the transitions within 0.25 eV of each, by the shells on which they start and end.

| Energy (eV) | ε₂ | Largest shares |
| --- | --- | --- |
| 5.02 | 7.92 | Se p → Ta d 12% and Se p → N p 9% |
| 10.50 | 3.66 | N p → N p 23% and N p → Ta d 10% |

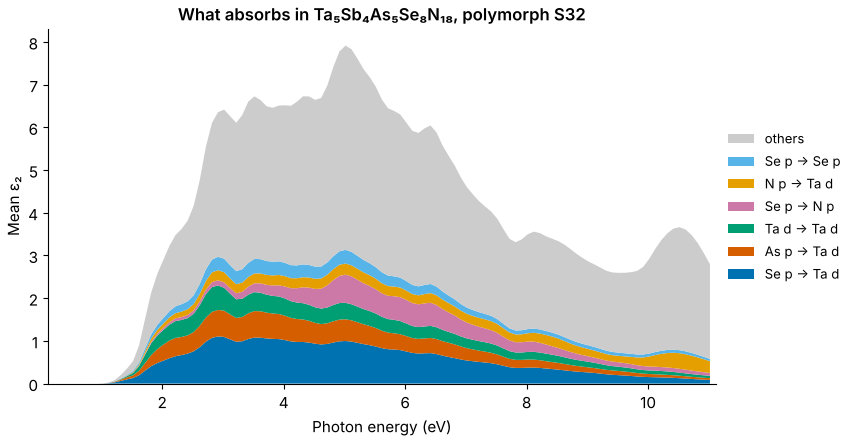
The mean ε₂, moved up by 0.47 eV to HSE06's gap, smoothed by 0.1 eV and split by the shells on which its transitions start and end. The shares are those at the coarser mesh's points, by the states' weights in the atoms' spheres.

#### Energy loss and films

A fast electron loses energy in proportion to −Im(1/ε), which peaks at a plasmon, where ε₁ passes through zero. A peak at which ε₁ stays far from zero comes from transitions between bands, and the main plasmon can lie above the range shown. Local fields, which are left out, move such peaks, and transitions above 30 eV count here only by their static part.

A free-standing film of thickness d passes the share |(1 − r²) e^(iδ) / (1 − r² e^(2iδ))|² of the light, with r = (√ε − 1)/(√ε + 1) and δ = 2π √ε d/λ. The table gives it in %, for the mean permittivity.

| Wavelength (nm) | 50 nm | 200 nm | 1000 nm |
| --- | --- | --- | --- |
| 193 | 0.3 | 0.0 | 0.0 |
| 248 | 1.0 | 0.0 | 0.0 |
| 355 | 7.1 | 0.0 | 0.0 |
| 405 | 10.0 | 0.0 | 0.0 |
| 486 | 20.8 | 1.8 | 0.0 |
| 589 | 23.5 | 6.5 | 0.0 |
| 656 | 25.5 | 12.8 | 0.0 |
| 1064 | 51.8 | 88.2 | 38.1 |
| 1550 | 70.1 | 53.3 | 42.9 |
| 2500 | 85.9 | 42.1 | 66.8 |

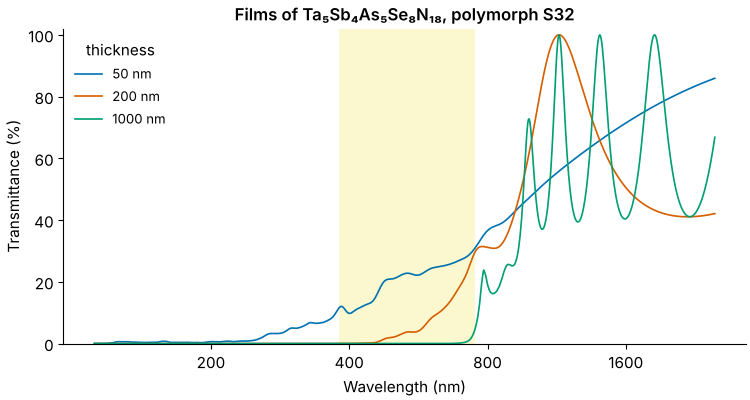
The transmittance of free-standing films of fine grains, with their interference fringes, moved up by 0.47 eV to HSE06's gap. Yellow marks the visible range.

#### Refractive index

Under the gap the principal indices are the roots of the tensor's eigenvalues, and the birefringence is the greatest less the least. The lattice's part, which lowers the index in the infrared, is left out.

| Wavelength (nm) | Least | Middle | Greatest | Mean | Birefringence |
| --- | --- | --- | --- | --- | --- |
| 1550 | 2.698 | 2.788 | 2.889 | 2.792 | 0.190 |
| 2500 | 2.665 | 2.747 | 2.840 | 2.750 | 0.175 |
| 5000 | 2.651 | 2.729 | 2.819 | 2.733 | 0.168 |

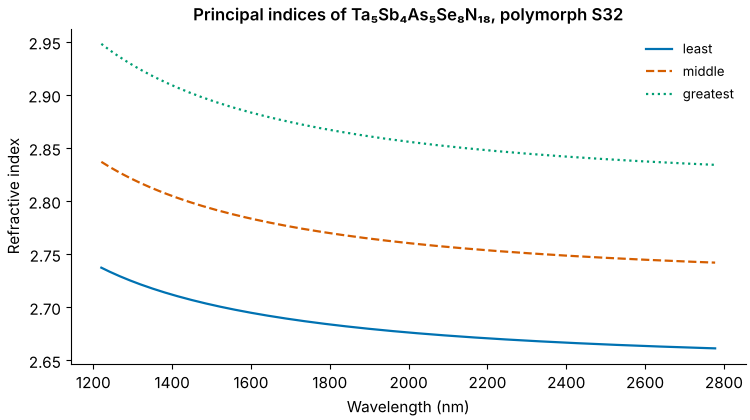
The three principal refractive indices where the crystal doesn't absorb by direct transitions, moved up by 0.47 eV to HSE06's gap. The lattice's part is left out.

Up to 0.84 eV the mean permittivity fits Sellmeier's form n² = 4.7680 + 2.6751 λ²/(λ² − 0.28276), with λ in µm, and misses by 9.8e-05 as a root mean square. From it come the group index, n − λ dn/dλ, and the dispersion of the group velocity, λ³/(2πc²) d²n/dλ². The lattice's part, which turns the dispersion negative in the infrared, is left out.

| Wavelength (nm) | Index | Group index | Dispersion (fs²/mm) |
| --- | --- | --- | --- |
| 1550 | 2.793 | 2.938 | 1384 |
| 2500 | 2.751 | 2.800 | 678 |

#### As a solar absorber

A film of thickness d with a mirror behind it absorbs the share 1 − exp(−2αd) of each energy in the standard spectrum AM1.5G (ASTM G173, 1000 W/m²), which gives its short-circuit current J. Its dark current is taken as the emission of a perfect absorber with its gap of 0.9048 eV, without spin–orbit coupling, at 300 K: J₀ = 2πq (kT)³ (x² + 2x + 2) exp(−x)/(h³c²) = 2.24e-10 mA/cm², with q the electron's charge and x the gap over kT. So a weak edge lowers the current, and isn't allowed to raise the open-circuit voltage, V = kT ln(J/J₀ + 1)/q. The efficiency is the greatest power on the diode's curve, J × V × the fill factor, over the sunlight's. All the sunlight above the gap would give 52.1 mA/cm² and 29.6%, which is Shockley and Queisser's limit. Defects, reflection and transport are left out.

| Thickness (nm) | J (mA/cm²) | Share of the light above the gap (%) | V (V) | Fill factor | Efficiency (%) |
| --- | --- | --- | --- | --- | --- |
| 50 | 17.07 | 33 | 0.648 | 0.837 | 9.2 |
| 100 | 22.56 | 43 | 0.655 | 0.838 | 12.4 |
| 200 | 27.06 | 52 | 0.660 | 0.839 | 15.0 |
| 500 | 31.95 | 61 | 0.664 | 0.840 | 17.8 |
| 1000 | 35.24 | 68 | 0.667 | 0.840 | 19.7 |
| 2000 | 37.71 | 72 | 0.668 | 0.841 | 21.2 |
| 5000 | 39.97 | 77 | 0.670 | 0.841 | 22.5 |

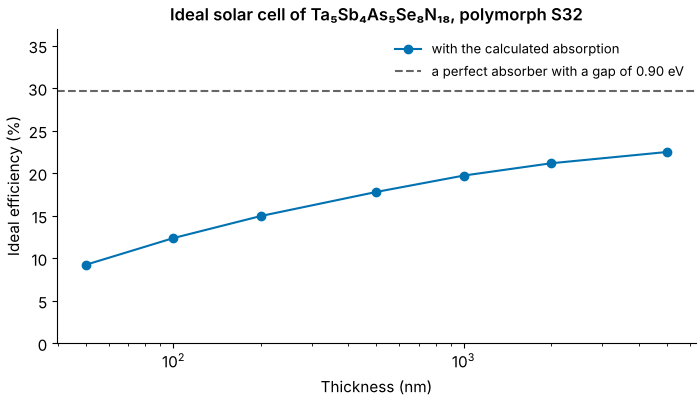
An ideal solar cell's efficiency against the film's thickness, with two passes of the light and a perfect absorber's dark current.

#### Error bars

Each value was found again from the coarser mesh's spectrum, and with the gap raised by its own error bar. Its error bar is the root of the sum of the two changes' squares. That covers the sampling of the Brillouin zone alone. The last column has each value with r²SCAN+rVV10's own gap, and so shows how much it hangs on the functional. Neither covers excitons, local fields or the lattice's motion.

|  | Finer mesh | Coarser mesh | Gap raised by its error bar | ± | With no shift |
| --- | --- | --- | --- | --- | --- |
| Mean electronic permittivity after the shift | 7.443 | 7.455 | 7.442 | 0.012 | 8.309 |
| Least principal permittivity | 7.002 | 7.059 | 7.001 | 0.057 | 7.739 |
| Greatest principal permittivity | 7.909 | 7.827 | 7.908 | 0.082 | 8.907 |
| Mean index at 1550 nm | 2.7917 | 2.7957 | 2.7916 | 0.0040 | – |
| Birefringence at 1550 nm without local fields | 0.1904 | 0.1663 | 0.1903 | 0.0241 | – |
| Energy at which absorption first reaches 1 per µm (eV) | 1.420 | 1.392 | 1.420 | 0.028 | 1.145 |
| Absorption 0.5 eV above the least direct gap (1/µm) | 1.50 | 1.50 | 1.50 | 0.00 | 1.03 |
| Absorption 1 eV above the least direct gap (1/µm) | 10.93 | 12.04 | 10.93 | 1.12 | 8.36 |
| Ideal solar efficiency of a 500 nm film (%) | 17.81 | 18.03 | 17.81 | 0.22 | 7.82 |
| Ideal solar efficiency of a 2 µm film (%) | 21.18 | 20.45 | 21.18 | 0.73 | 9.09 |
| Solar limit of a perfect absorber with the same gap (%) | 29.65 | 29.65 | 29.67 | 0.02 | 11.52 |
| Reflectance at 589 nm (%) | 28.12 | 25.35 | 28.12 | 2.77 | 29.34 |

The error bar of HSE06's gaps is the 0.0005 eV between its two meshes, and covers the mesh alone.

#### Limits

The least gap is 0.21 eV under the least direct one, and absorption between the two, which needs a phonon, is left out.

The shift rests on HSE06. Another hybrid can give another gap, which the error bars don't cover.

Local fields differ between the axes, so they can change the birefringence by far more than its error bar here. A self-consistent response to a field includes them, and this spectrum doesn't.

Gaussians at a few k-points give the absorption just above the edge as separate bumps, and what they spill under the least direct gap is cut from ε₂ but kept in ε₁. So the onset and any thin film's efficiency are rough.



Further known sources of error: the limited number of empty bands.

